# Simulated properties of K2Ca2Ge3F18, polymorph S55

The nominal charges in K2Ca2Ge3F18 are K +1, Ca +2, Ge +4 and F -1. A structure search gave the polymorphs and their orderings their names. “The learned potential” is the interatomic potential of that search. Our DFT code, like VASP, is a plane-wave DFT code. These logs supplement a report on the compound, whose other calculations supply the inputs that aren't derived here.

S55, an ordered state, as relaxed in r²SCAN+rVV10 with no U, in fractional coordinates:
P1; a 9.594, b 9.597, c 9.691, α 108.0, β 110.5, γ 109.5
K 0.286 0.318 0.860
K 0.417 0.153 0.329
K 0.303 0.828 0.891
K 0.937 0.166 0.358
Ca 0.528 0.950 0.647
Ca 0.772 0.677 0.047
Ca 0.106 0.466 0.169
Ca 0.780 0.624 0.572
Ge 0.946 0.962 0.945
Ge 0.366 0.498 0.608
Ge 0.627 0.259 0.110
Ge 0.874 0.393 0.755
Ge 0.114 0.859 0.462
Ge 0.492 0.740 0.272
F 0.058 0.398 0.900
F 0.472 0.725 0.709
F 0.695 0.395 0.326
F 0.973 0.896 0.314
F 0.031 0.923 0.809
F 0.786 0.970 0.786
F 0.098 0.941 0.094
F 0.829 0.953 0.056
F 0.193 0.464 0.419
F 0.846 0.320 0.158
F 0.938 0.718 0.465
F 0.884 0.522 0.947
F 0.660 0.739 0.428
F 0.319 0.742 0.124
F 0.371 0.512 0.161
F 0.590 0.961 0.407
F 0.071 0.189 0.061
F 0.807 0.729 0.833
F 0.730 0.215 0.753
F 0.153 0.035 0.628
F 0.614 0.093 0.163
F 0.494 0.505 0.508
F 0.275 0.274 0.515
F 0.688 0.392 0.620
F 0.250 0.812 0.601
F 0.640 0.429 0.061
F 0.521 0.514 0.797
F 0.408 0.193 0.057
F 0.881 0.267 0.586
F 0.306 0.981 0.464
F 0.547 0.111 0.893
F 0.235 0.498 0.701
F 0.995 0.584 0.754
F 0.053 0.678 0.272
F 0.600 0.748 0.153
F 0.374 0.714 0.387
K has 7 or 9 F at 2.44–2.98 Å; Ca has 7 or 8 F at 2.23–2.61 Å; Ge has 6 F at 1.75–1.86 Å.
By those neighbours, the K polyhedra share corners and edges with one another and form sheets; the Ca polyhedra share corners with one another and form isolated groups; no two Ge share an anion. All the bonds between cations and anions together form a three-dimensional network.

A calculation below may use another cell or other axes, or relax the structure again.

## Charges and bonding of K2Ca2Ge3F18 in polymorph S55

It is one ordered structure, in space group P1.

Bader's analysis divides space at the surfaces across which the electron density has no gradient, so that each nucleus has a basin. The basins were found in the density of all electrons, rebuilt from the projector-augmented waves, with the weights of Yu and Trinkle in critic2. The smooth valence density was then added up in them, since a grid can't resolve the cusps at the nuclei.

The cell has 50 atoms, and these vectors in Å, which fix the axes x, y and z and all fractional coordinates: a₁ = (9.5940, 0.0012, -0.0008); a₂ = (-3.2102, 9.0437, -0.0019); a₃ = (-3.3858, -4.3726, 7.9588). The density is that of r²SCAN+rVV10 in VASP at 600 eV, on a 2×2×2 mesh of k-points, and is tabulated on a grid of 144×144×144 points.

```
       N       E                     dE             d eps       ncg     rms          rms(c)
DAV:   1    -0.421620265651E+03   -0.42162E+03   -0.92279E+00  6040   0.223E+01    0.318E+00
DAV:   2    -0.421641021647E+03   -0.20756E-01   -0.10094E+00  6792   0.611E+00    0.396E+00
DAV:   3    -0.421644067576E+03   -0.30459E-02   -0.88099E-02  7200   0.146E+00    0.359E+00
DAV:   4    -0.421636614070E+03    0.74535E-02   -0.24032E-02  6496   0.124E+00    0.183E+00
DAV:   5    -0.421634738186E+03    0.18759E-02   -0.23383E-02  6576   0.857E-01    0.951E-01
DAV:   6    -0.421635121037E+03   -0.38285E-03   -0.57626E-03  6888   0.406E-01    0.808E-01
DAV:   7    -0.421634998788E+03    0.12225E-03   -0.47289E-04  6216   0.262E-01    0.527E-01
DAV:   8    -0.421634810747E+03    0.18804E-03   -0.53697E-04  6272   0.316E-01    0.112E-01
DAV:   9    -0.421634796823E+03    0.13923E-04   -0.22288E-04  6256   0.114E-01    0.799E-02
DAV:  10    -0.421634785729E+03    0.11094E-04   -0.12016E-05  2976   0.330E-02
   1 F= -.42163479E+03 E0= -.42163479E+03  d E =-.320529E-26
```

This is critic2's table, with the atoms in order of atomic number. Volumes are in bohr³, each of 0.14818 Å³. The last column has the valence electrons in each basin, and the columns cp, ncp and mult, which label the sites, aren't used. Nor are Pop and Lap, the sums of the whole density and its Laplacian, which the cusps spoil.

```
* Integrated atomic properties
# Integrable properties 1 to 4
# Id   cp   ncp   Name  Z   mult     Volume            Pop             Lap          electrons
  1    1    1      F    9   --   9.41015925E+01  9.73248842E+00 -2.60545828E+00  7.76190706E+00
  2    2    2      F    9   --   9.48289042E+01  9.75271860E+00  2.82660093E+00  7.75942495E+00
  3    3    3      F    9   --   1.03504731E+02  9.85445498E+00  1.49364562E+00  7.76678821E+00
  4    4    4      F    9   --   9.42280037E+01  9.81420092E+00 -1.69426763E+00  7.76298865E+00
  5    5    5      F    9   --   1.03891154E+02  9.71465211E+00 -1.66196502E+00  7.74879951E+00
  6    6    6      F    9   --   1.03067788E+02  9.73859757E+00 -7.16933819E-01  7.75909904E+00
  7    7    7      F    9   --   1.08396950E+02  9.72515157E+00  1.58276721E+00  7.75202715E+00
  8    8    8      F    9   --   9.81035839E+01  9.78919162E+00 -2.03263493E+00  7.75896368E+00
  9    9    9      F    9   --   9.88607915E+01  9.74484942E+00 -1.74244508E+00  7.76910144E+00
  10   10   10     F    9   --   1.02627822E+02  9.78235504E+00  4.31454635E-01  7.76419305E+00
  11   11   11     F    9   --   9.98070627E+01  9.77036081E+00  4.27057893E-01  7.76001726E+00
  12   12   12     F    9   --   9.23442626E+01  9.78657665E+00 -1.35046417E+00  7.76814710E+00
  13   13   13     F    9   --   1.02796257E+02  9.72348933E+00  4.05690960E-01  7.75836578E+00
  14   14   14     F    9   --   1.07652422E+02  9.97143096E+00 -3.74499629E-01  7.75258776E+00
  15   15   15     F    9   --   9.74322342E+01  9.72273275E+00 -5.56451363E+00  7.75846670E+00
  16   16   16     F    9   --   1.04129063E+02  9.71367434E+00  3.31580253E+00  7.74920068E+00
  17   17   17     F    9   --   1.11876883E+02  9.73701407E+00  3.63579404E+00  7.76195478E+00
  18   18   18     F    9   --   7.86790085E+01  9.91725567E+00  3.84600761E+00  7.77592760E+00
  19   19   19     F    9   --   1.00478855E+02  9.75435473E+00  1.14260266E+00  7.76108508E+00
  20   20   20     F    9   --   1.12019196E+02  9.75882542E+00 -5.91642174E-01  7.74345709E+00
  21   21   21     F    9   --   1.02090236E+02  9.74616833E+00 -4.23491099E+00  7.75603093E+00
  22   22   22     F    9   --   9.45955658E+01  9.78232283E+00 -2.67887904E+00  7.75870046E+00
  23   23   23     F    9   --   1.03772227E+02  9.71854214E+00  1.17745084E+00  7.75201955E+00
  24   24   24     F    9   --   8.99797806E+01  9.74643913E+00 -1.24561202E+00  7.76062404E+00
  25   25   25     F    9   --   9.07544502E+01  9.76075819E+00  9.79444328E-01  7.76091032E+00
  26   26   26     F    9   --   1.02684924E+02  9.78026564E+00  2.08177820E+00  7.76487294E+00
  27   27   27     F    9   --   9.85786684E+01  9.85951395E+00 -1.38903981E+00  7.76969023E+00
  28   28   28     F    9   --   1.02271792E+02  9.75410560E+00 -6.75301179E+00  7.75595279E+00
  29   29   29     F    9   --   1.11712947E+02  9.70460252E+00 -1.50873794E-01  7.74342019E+00
  30   30   30     F    9   --   9.95265374E+01  9.77057974E+00 -1.64731948E-01  7.76079855E+00
  31   31   31     F    9   --   1.04115907E+02  9.78516307E+00  2.10541377E-01  7.76743338E+00
  32   32   32     F    9   --   1.03972160E+02  9.79087966E+00 -9.74129767E-01  7.75217005E+00
  33   33   33     F    9   --   9.94648101E+01  9.73726049E+00 -4.36865844E+00  7.76061586E+00
  34   34   34     F    9   --   9.21746948E+01  9.73170896E+00  5.57801519E-01  7.76737522E+00
  35   35   35     F    9   --   1.12311547E+02  9.74268296E+00  1.05430470E+00  7.76284227E+00
  36   36   36     F    9   --   7.85895782E+01  9.82246576E+00  2.74926507E-01  7.77547248E+00
  37   37   37     K    19  --   1.31364742E+02  1.84807466E+01  3.16440261E+00  8.08466501E+00
  38   38   38     K    19  --   1.31270574E+02  1.81343027E+01  3.24970036E+00  8.08250884E+00
  39   39   39     K    19  --   1.31637309E+02  1.77835052E+01  2.32914833E-01  8.08210317E+00
  40   40   40     K    19  --   1.31474077E+02  1.82809312E+01 -6.23356264E-02  8.08455432E+00
  41   41   41     Ca   20  --   7.76842929E+01  1.85512433E+01 -4.59945869E+00  8.27729180E+00
  42   42   42     Ca   20  --   8.06000528E+01  1.77652597E+01 -3.67426269E-01  8.26564354E+00
  43   43   43     Ca   20  --   8.01862130E+01  1.89060767E+01  4.89231293E+00  8.26614594E+00
  44   44   44     Ca   20  --   7.74447873E+01  1.78194259E+01  2.88208686E-03  8.27794554E+00
  45   45   45     Ge   32  --   3.73131734E+01  2.81435942E+01  2.34440340E+00  1.12110101E+01
  46   46   46     Ge   32  --   3.71650892E+01  2.87486038E+01  3.95265074E+00  1.12059163E+01
  47   47   47     Ge   32  --   3.72268505E+01  2.85944659E+01  5.90682729E-01  1.12032444E+01
  48   48   48     Ge   32  --   3.66771914E+01  3.06985187E+01  1.74079943E+00  1.11936189E+01
  49   49   49     Ge   32  --   3.66757915E+01  2.81184441E+01  7.87011458E-02  1.11928410E+01
  50   50   50     Ge   32  --   3.72781539E+01  2.81056395E+01 -3.69229276E-01  1.12110838E+01
------------------------------------------------------------------------------------------------
  Sum                            4.65942069E+03  6.69868592E+02 -2.28267405E-12  4.12000004E+02
```

critic2 took 16.6 s, reading the grids included, with 16 threads (Intel(R) Xeon(R) Processor @ 2.80GHz).

The basins hold 412.000 of the cell's 412 valence electrons, and fill 690.46 of its 690.45 Å³. An atom's charge is the valence count that the calculation gives it, less the electrons N in its basin. Its radius is that of a sphere of the basin's volume.

| Site | Atoms | Fractional position | Valence | N | Charge (e) | Volume (Å³) | Radius (Å) |
| --- | --- | --- | --- | --- | --- | --- | --- |
| K1 | 1 | 0.286 0.318 0.860 | 9 | 8.085 | +0.915 | 19.47 | 1.67 |
| K2 | 1 | 0.417 0.153 0.329 | 9 | 8.082 | +0.918 | 19.45 | 1.67 |
| K3 | 1 | 0.303 0.828 0.891 | 9 | 8.082 | +0.918 | 19.51 | 1.67 |
| K4 | 1 | 0.937 0.166 0.358 | 9 | 8.085 | +0.915 | 19.48 | 1.67 |
| Ca1 | 1 | 0.528 0.950 0.647 | 10 | 8.277 | +1.723 | 11.51 | 1.40 |
| Ca2 | 1 | 0.772 0.677 0.047 | 10 | 8.266 | +1.734 | 11.94 | 1.42 |
| Ca3 | 1 | 0.106 0.466 0.169 | 10 | 8.266 | +1.734 | 11.88 | 1.42 |
| Ca4 | 1 | 0.780 0.624 0.572 | 10 | 8.278 | +1.722 | 11.48 | 1.40 |
| Ge1 | 1 | 0.946 0.962 0.945 | 14 | 11.211 | +2.789 | 5.53 | 1.10 |
| Ge2 | 1 | 0.366 0.498 0.608 | 14 | 11.206 | +2.794 | 5.51 | 1.10 |
| Ge3 | 1 | 0.627 0.259 0.110 | 14 | 11.203 | +2.797 | 5.52 | 1.10 |
| Ge4 | 1 | 0.874 0.394 0.755 | 14 | 11.194 | +2.806 | 5.43 | 1.09 |
| Ge5 | 1 | 0.114 0.859 0.462 | 14 | 11.193 | +2.807 | 5.43 | 1.09 |
| Ge6 | 1 | 0.492 0.740 0.272 | 14 | 11.211 | +2.789 | 5.52 | 1.10 |
| F1 | 1 | 0.058 0.398 0.900 | 7 | 7.762 | -0.762 | 13.94 | 1.49 |
| F2 | 1 | 0.472 0.725 0.709 | 7 | 7.759 | -0.759 | 14.05 | 1.50 |
| F3 | 1 | 0.695 0.395 0.326 | 7 | 7.767 | -0.767 | 15.34 | 1.54 |
| F4 | 1 | 0.973 0.896 0.314 | 7 | 7.763 | -0.763 | 13.96 | 1.49 |
| F5 | 1 | 0.031 0.923 0.809 | 7 | 7.749 | -0.749 | 15.40 | 1.54 |
| F6 | 1 | 0.786 0.970 0.786 | 7 | 7.759 | -0.759 | 15.27 | 1.54 |
| F7 | 1 | 0.098 0.941 0.094 | 7 | 7.752 | -0.752 | 16.06 | 1.57 |
| F8 | 1 | 0.829 0.953 0.056 | 7 | 7.759 | -0.759 | 14.54 | 1.51 |
| F9 | 1 | 0.193 0.464 0.419 | 7 | 7.769 | -0.769 | 14.65 | 1.52 |
| F10 | 1 | 0.846 0.320 0.158 | 7 | 7.764 | -0.764 | 15.21 | 1.54 |
| F11 | 1 | 0.938 0.718 0.465 | 7 | 7.760 | -0.760 | 14.79 | 1.52 |
| F12 | 1 | 0.884 0.522 0.947 | 7 | 7.768 | -0.768 | 13.68 | 1.48 |
| F13 | 1 | 0.660 0.739 0.428 | 7 | 7.758 | -0.758 | 15.23 | 1.54 |
| F14 | 1 | 0.319 0.742 0.124 | 7 | 7.753 | -0.753 | 15.95 | 1.56 |
| F15 | 1 | 0.371 0.512 0.161 | 7 | 7.758 | -0.758 | 14.44 | 1.51 |
| F16 | 1 | 0.590 0.961 0.407 | 7 | 7.749 | -0.749 | 15.43 | 1.54 |
| F17 | 1 | 0.071 0.189 0.061 | 7 | 7.762 | -0.762 | 16.58 | 1.58 |
| F18 | 1 | 0.807 0.729 0.833 | 7 | 7.776 | -0.776 | 11.66 | 1.41 |
| F19 | 1 | 0.730 0.215 0.753 | 7 | 7.761 | -0.761 | 14.89 | 1.53 |
| F20 | 1 | 0.153 0.035 0.628 | 7 | 7.744 | -0.744 | 16.60 | 1.58 |
| F21 | 1 | 0.614 0.093 0.163 | 7 | 7.756 | -0.756 | 15.13 | 1.53 |
| F22 | 1 | 0.494 0.505 0.508 | 7 | 7.759 | -0.759 | 14.02 | 1.50 |
| F23 | 1 | 0.275 0.274 0.515 | 7 | 7.752 | -0.752 | 15.38 | 1.54 |
| F24 | 1 | 0.688 0.392 0.620 | 7 | 7.761 | -0.761 | 13.33 | 1.47 |
| F25 | 1 | 0.250 0.812 0.601 | 7 | 7.761 | -0.761 | 13.45 | 1.48 |
| F26 | 1 | 0.640 0.429 0.061 | 7 | 7.765 | -0.765 | 15.22 | 1.54 |
| F27 | 1 | 0.521 0.514 0.797 | 7 | 7.770 | -0.770 | 14.61 | 1.52 |
| F28 | 1 | 0.408 0.193 0.057 | 7 | 7.756 | -0.756 | 15.16 | 1.54 |
| F29 | 1 | 0.881 0.267 0.586 | 7 | 7.743 | -0.743 | 16.55 | 1.58 |
| F30 | 1 | 0.306 0.981 0.464 | 7 | 7.761 | -0.761 | 14.75 | 1.52 |
| F31 | 1 | 0.547 0.111 0.893 | 7 | 7.767 | -0.767 | 15.43 | 1.54 |
| F32 | 1 | 0.235 0.498 0.701 | 7 | 7.752 | -0.752 | 15.41 | 1.54 |
| F33 | 1 | 0.995 0.584 0.754 | 7 | 7.761 | -0.761 | 14.74 | 1.52 |
| F34 | 1 | 0.053 0.678 0.272 | 7 | 7.767 | -0.767 | 13.66 | 1.48 |
| F35 | 1 | 0.600 0.748 0.153 | 7 | 7.763 | -0.763 | 16.64 | 1.58 |
| F36 | 1 | 0.374 0.714 0.387 | 7 | 7.776 | -0.776 | 11.65 | 1.41 |

For an error bar the charges were found again in r²SCAN with lighter settings: 500 eV, a 2×2×2 mesh, a grid of 120×120×120 points and no rVV10.

```
* Integrated atomic properties
# Integrable properties 1 to 4
# Id   cp   ncp   Name  Z   mult     Volume            Pop             Lap          electrons
  1    1    1      F    9   --   9.38189576E+01  9.85128348E+00  3.57344025E+00  7.76130224E+00
  2    2    2      F    9   --   9.46098967E+01  9.78808192E+00  5.20826813E+00  7.75895600E+00
  3    3    3      F    9   --   1.03424891E+02  9.75370796E+00  3.29880122E+00  7.76671356E+00
  4    4    4      F    9   --   9.39808132E+01  9.73875314E+00  7.11715721E-01  7.76218714E+00
  5    5    5      F    9   --   1.03622307E+02  9.83550649E+00 -1.95126975E+00  7.74839164E+00
  6    6    6      F    9   --   1.03160052E+02  9.78144449E+00 -2.88300124E+00  7.75864965E+00
  7    7    7      F    9   --   1.08537746E+02  9.74356118E+00 -3.43053154E+00  7.75155387E+00
  8    8    8      F    9   --   9.79995638E+01  9.69182956E+00  5.36780504E+00  7.75831935E+00
  9    9    9      F    9   --   9.84460347E+01  9.71722724E+00  2.40322835E+00  7.76869385E+00
  10   10   10     F    9   --   1.02833497E+02  9.69751522E+00 -1.82058615E+01  7.76387923E+00
  11   11   11     F    9   --   9.96978110E+01  9.71148318E+00  9.25566340E-01  7.75975641E+00
  12   12   12     F    9   --   9.22717672E+01  9.70326891E+00 -3.32796584E-01  7.76786540E+00
  13   13   13     F    9   --   1.02546341E+02  9.69812453E+00 -3.58718516E+00  7.75771520E+00
  14   14   14     F    9   --   1.07743014E+02  9.79506832E+00 -2.69464026E+00  7.75190215E+00
  15   15   15     F    9   --   9.73304757E+01  9.72542012E+00  3.02181553E+00  7.75793391E+00
  16   16   16     F    9   --   1.03631825E+02  9.70278767E+00 -8.55524013E-01  7.74801877E+00
  17   17   17     F    9   --   1.11833972E+02  9.69387932E+00  9.24081987E+00  7.76171443E+00
  18   18   18     F    9   --   7.86039124E+01  9.74352231E+00 -5.45060744E-01  7.77614667E+00
  19   19   19     F    9   --   1.00226412E+02  9.69401205E+00  1.38125792E-01  7.76068313E+00
  20   20   20     F    9   --   1.11146652E+02  9.78766682E+00  1.36062186E-01  7.74262342E+00
  21   21   21     F    9   --   1.02128308E+02  9.68915535E+00 -1.46066694E+01  7.75569176E+00
  22   22   22     F    9   --   9.45013921E+01  9.70970526E+00  7.98603030E+00  7.75850188E+00
  23   23   23     F    9   --   1.03587827E+02  9.91387371E+00  8.71340256E+00  7.75165706E+00
  24   24   24     F    9   --   8.98832777E+01  9.70188195E+00 -4.36424869E+00  7.76013152E+00
  25   25   25     F    9   --   9.06554370E+01  9.72843113E+00 -3.39339236E+00  7.76010896E+00
  26   26   26     F    9   --   1.02965144E+02  9.69118869E+00 -2.78850571E+01  7.76466126E+00
  27   27   27     F    9   --   9.81285624E+01  9.77173345E+00 -8.28088807E-01  7.76928711E+00
  28   28   28     F    9   --   1.02290380E+02  9.85620541E+00 -1.82361772E+01  7.75534063E+00
  29   29   29     F    9   --   1.11039939E+02  9.67972987E+00  5.70916879E-01  7.74271108E+00
  30   30   30     F    9   --   9.92380006E+01  9.83277924E+00  1.61530389E+00  7.76032091E+00
  31   31   31     F    9   --   1.04389946E+02  9.71756863E+00  1.09747920E+00  7.76787603E+00
  32   32   32     F    9   --   1.03799870E+02  9.73297920E+00  1.22264562E+01  7.75191602E+00
  33   33   33     F    9   --   9.94652284E+01  9.71697000E+00  3.29710573E+00  7.76025216E+00
  34   34   34     F    9   --   9.21121306E+01  9.70287003E+00  4.23701830E-01  7.76694946E+00
  35   35   35     F    9   --   1.12113018E+02  9.74584229E+00  4.54224568E-01  7.76255822E+00
  36   36   36     F    9   --   7.86002849E+01  9.71307116E+00 -7.82670700E-01  7.77600658E+00
  37   37   37     K    19  --   1.31640065E+02  1.94423729E+01 -1.33454431E+01  8.08613273E+00
  38   38   38     K    19  --   1.31543354E+02  1.75077575E+01  3.23526619E-01  8.08404739E+00
  39   39   39     K    19  --   1.31808908E+02  1.75664201E+01  2.67626015E+00  8.08345283E+00
  40   40   40     K    19  --   1.31665299E+02  1.77715260E+01  1.05681072E-02  8.08599175E+00
  41   41   41     Ca   20  --   7.79077819E+01  1.75261078E+01  7.09083751E-01  8.27761711E+00
  42   42   42     Ca   20  --   8.08201223E+01  1.75335454E+01 -1.07207698E+00  8.26585750E+00
  43   43   43     Ca   20  --   8.03873272E+01  1.77042682E+01 -6.88163939E-01  8.26617849E+00
  44   44   44     Ca   20  --   7.76809207E+01  1.83054234E+01  1.38863808E+00  8.27805253E+00
  45   45   45     Ge   32  --   3.72795483E+01  2.79861957E+01 -8.31409738E-01  1.12115008E+01
  46   46   46     Ge   32  --   3.71595080E+01  3.25680599E+01 -1.98601528E+01  1.12069938E+01
  47   47   47     Ge   32  --   3.72218461E+01  3.46306150E+01  6.10324816E+01  1.12044250E+01
  48   48   48     Ge   32  --   3.66997343E+01  2.78912780E+01  8.51589329E-03  1.11951356E+01
  49   49   49     Ge   32  --   3.66976294E+01  2.77133288E+01  1.71174159E-01  1.11947743E+01
  50   50   50     Ge   32  --   3.72450146E+01  2.86926161E+01  2.72785720E+00  1.12113893E+01
  51    --   --    ??   --  --   4.77851486E-02  1.22511455E-04  1.13310221E-01  1.22158108E-04
  52    --   --    ??   --  --   3.04201200E-02  3.14326704E-05  1.85602166E-03  3.16092277E-05
  53    --   --    ??   --  --   2.83927895E-02  2.88395694E-05 -8.18933873E-02  2.89907572E-05
  54    --   --    ??   --  --   3.72522218E-01  1.97012725E-04  5.31124934E-02  1.98352747E-04
  55    --   --    ??   --  --   1.04067805E-01  5.44181368E-05  1.20828177E-02  5.44903367E-05
  56    --   --    ??   --  --   8.40897509E-01  3.14663965E-04  3.67294903E-01  3.13087179E-04
  57    --   --    ??   --  --   1.86623041E-01  8.38357941E-05 -7.33724007E-03  8.42168623E-05
  58    --   --    ??   --  --   9.87878895E-02  4.70787098E-05  1.14124551E-03  4.70752595E-05
  59    --   --    ??   --  --   5.22425789E-01  1.91440322E-04  2.45339984E-01  1.91328826E-04
  60    --   --    ??   --  --   5.67399282E-01  1.99471545E-04  1.46201940E-01  1.99362556E-04
  61    --   --    ??   --  --   5.57936808E-02  2.33329937E-05  1.38788336E-02  2.32320934E-05
  62    --   --    ??   --  --   3.79193317E-01  1.50658556E-04  5.37076993E-02  1.51626449E-04
  63    --   --    ??   --  --   6.46363938E-02  2.47561139E-05  2.35088363E-03  2.49475932E-05
------------------------------------------------------------------------------------------------
  Sum                            4.65942069E+03  6.73599114E+02 -4.19943811E-12  4.11999996E+02
```

critic2 took 7.7 s, reading the grids included, with 16 threads (AMD EPYC).

Then they were found with those settings in the hybrid HSE06.

```
       N       E                     dE             d eps       ncg     rms          rms(c)
DAV:   1    -0.348068369483E+03   -0.34807E+03   -0.41792E+00  6200   0.304E+01    0.580E+00
DAV:   2    -0.348177741150E+03   -0.10937E+00   -0.93465E-01  5800   0.424E+00    0.305E+00
DAV:   3    -0.348183586069E+03   -0.58449E-02   -0.50469E-02  6376   0.111E+00    0.221E+00
DAV:   4    -0.348181752573E+03    0.18335E-02   -0.18189E-03  2328   0.380E-01    0.165E+00
DAV:   5    -0.348180700472E+03    0.10521E-02   -0.10316E-03  2112   0.235E-01    0.123E+00
DAV:   6    -0.348180170913E+03    0.52956E-03   -0.84258E-04  2096   0.192E-01    0.919E-01
DAV:   7    -0.348179901992E+03    0.26892E-03   -0.65710E-04  2088   0.179E-01    0.683E-01
DAV:   8    -0.348179781045E+03    0.12095E-03   -0.54912E-04  1928   0.159E-01    0.509E-01
DAV:   9    -0.348179734344E+03    0.46701E-04   -0.44934E-04  1936   0.147E-01    0.376E-01
DAV:  10    -0.348179724587E+03    0.97574E-05   -0.35967E-04  1920   0.130E-01    0.279E-01
DAV:  11    -0.348179731108E+03   -0.65215E-05   -0.28660E-04  1920   0.118E-01    0.205E-01
DAV:  12    -0.348179743848E+03   -0.12739E-04   -0.22582E-04  1920   0.103E-01    0.152E-01
DAV:  13    -0.348179757195E+03   -0.13348E-04   -0.17348E-04  1920   0.925E-02    0.112E-01
DAV:  14    -0.348179769107E+03   -0.11912E-04   -0.13275E-04  1920   0.793E-02
   1 F= -.34817977E+03 E0= -.34817977E+03  d E =-.100838E-33
```

```
* Integrated atomic properties
# Integrable properties 1 to 4
# Id   cp   ncp   Name  Z   mult     Volume            Pop             Lap          electrons
  1    1    1      F    9   --   9.38000102E+01  9.85663943E+00  3.48295984E+00  7.76680415E+00
  2    2    2      F    9   --   9.47108136E+01  9.79388230E+00  5.09171971E+00  7.76479579E+00
  3    3    3      F    9   --   1.03535178E+02  9.75936903E+00  3.53112787E+00  7.77233189E+00
  4    4    4      F    9   --   9.39751973E+01  9.74423983E+00  8.36864983E-01  7.76778363E+00
  5    5    5      F    9   --   1.03639820E+02  9.84114938E+00 -1.83430759E+00  7.75407884E+00
  6    6    6      F    9   --   1.03328128E+02  9.78702829E+00 -2.81761095E+00  7.76478041E+00
  7    7    7      F    9   --   1.08646789E+02  9.74900919E+00 -3.45540473E+00  7.75682607E+00
  8    8    8      F    9   --   9.81121264E+01  9.69779890E+00  5.52021740E+00  7.76430941E+00
  9    9    9      F    9   --   9.85208815E+01  9.72321905E+00  2.31428001E+00  7.77457006E+00
  10   10   10     F    9   --   1.02944629E+02  9.70291311E+00 -1.90449978E+01  7.76954391E+00
  11   11   11     F    9   --   9.97401634E+01  9.71697547E+00  9.02575429E-01  7.76565059E+00
  12   12   12     F    9   --   9.23063957E+01  9.70927510E+00 -2.49572872E-01  7.77434101E+00
  13   13   13     F    9   --   1.02584497E+02  9.70366122E+00 -3.57188326E+00  7.76375982E+00
  14   14   14     F    9   --   1.07851420E+02  9.80048310E+00 -2.66580805E+00  7.75715791E+00
  15   15   15     F    9   --   9.74355551E+01  9.73121576E+00  2.76772077E+00  7.76376903E+00
  16   16   16     F    9   --   1.03575774E+02  9.70838877E+00 -8.06428367E-01  7.75359549E+00
  17   17   17     F    9   --   1.11934370E+02  9.69918957E+00  9.29917521E+00  7.76712273E+00
  18   18   18     F    9   --   7.86886022E+01  9.75025118E+00 -6.78285251E-01  7.78303461E+00
  19   19   19     F    9   --   1.00289516E+02  9.69950886E+00  2.31146056E-01  7.76658231E+00
  20   20   20     F    9   --   1.11195716E+02  9.79274883E+00  8.55902597E-02  7.74748795E+00
  21   21   21     F    9   --   1.02120813E+02  9.69425883E+00 -1.56221035E+01  7.76012357E+00
  22   22   22     F    9   --   9.46047811E+01  9.71546858E+00  9.19675774E+00  7.76426817E+00
  23   23   23     F    9   --   1.03646628E+02  9.91913300E+00  8.53778290E+00  7.75635333E+00
  24   24   24     F    9   --   8.99232531E+01  9.70757759E+00 -4.18959188E+00  7.76581240E+00
  25   25   25     F    9   --   9.07023561E+01  9.73415144E+00 -3.30411340E+00  7.76581336E+00
  26   26   26     F    9   --   1.03076405E+02  9.69663873E+00 -2.89180770E+01  7.77036908E+00
  27   27   27     F    9   --   9.81784861E+01  9.77764296E+00 -8.19792000E-01  7.77510179E+00
  28   28   28     F    9   --   1.02294429E+02  9.86123398E+00 -1.79920909E+01  7.75976962E+00
  29   29   29     F    9   --   1.11038985E+02  9.68477430E+00  6.39181677E-01  7.74748257E+00
  30   30   30     F    9   --   9.93172690E+01  9.83829531E+00  1.63220573E+00  7.76582551E+00
  31   31   31     F    9   --   1.04493999E+02  9.72316357E+00  1.33488342E+00  7.77343355E+00
  32   32   32     F    9   --   1.03852338E+02  9.73836467E+00  1.26043762E+01  7.75667746E+00
  33   33   33     F    9   --   9.95693387E+01  9.72249858E+00  3.34925987E+00  7.76573780E+00
  34   34   34     F    9   --   9.21467889E+01  9.70886454E+00  4.51735362E-01  7.77341152E+00
  35   35   35     F    9   --   1.12214273E+02  9.75112900E+00  8.34973098E-01  7.76795560E+00
  36   36   36     F    9   --   7.86845351E+01  9.71969827E+00 -5.22832951E-01  7.78280350E+00
  37   37   37     K    19  --   1.31765721E+02  1.94381384E+01 -1.32334232E+01  8.08125277E+00
  38   38   38     K    19  --   1.31679589E+02  1.75035061E+01  3.91643125E-01  8.07907848E+00
  39   39   39     K    19  --   1.31933569E+02  1.75622006E+01  2.68867530E+00  8.07852731E+00
  40   40   40     K    19  --   1.31788738E+02  1.77671760E+01 -3.67882567E-02  8.08112340E+00
  41   41   41     Ca   20  --   7.76258708E+01  1.75091136E+01  6.73677572E-01  8.26112977E+00
  42   42   42     Ca   20  --   8.05663505E+01  1.75168218E+01 -1.00088379E+00  8.24978366E+00
  43   43   43     Ca   20  --   8.01363766E+01  1.76875104E+01 -6.95308845E-01  8.25006500E+00
  44   44   44     Ca   20  --   7.73999492E+01  1.82884116E+01  1.29680532E+00  8.26150097E+00
  45   45   45     Ge   32  --   3.69094665E+01  2.79661908E+01 -1.20084112E+00  1.11914497E+01
  46   46   46     Ge   32  --   3.68110837E+01  3.25482915E+01 -2.15081499E+01  1.11871173E+01
  47   47   47     Ge   32  --   3.68666124E+01  3.46111692E+01  6.30919728E+01  1.11849192E+01
  48   48   48     Ge   32  --   3.63606766E+01  2.78724798E+01 -8.83051207E-03  1.11760709E+01
  49   49   49     Ge   32  --   3.63605820E+01  2.76943166E+01  1.64664717E-01  1.11756076E+01
  50   50   50     Ge   32  --   3.68699714E+01  2.86729859E+01  2.31388934E+00  1.11916278E+01
  51    --   --    ??   --  --   3.22187705E-02  7.77475640E-05  4.36837534E-02  7.80207191E-05
  52    --   --    ??   --  --   3.19102779E-02  2.97599067E-05  5.71224432E-03  2.99298876E-05
  53    --   --    ??   --  --   2.69682257E-02  2.47437103E-05 -1.11196423E-01  2.48870559E-05
  54    --   --    ??   --  --   3.60802646E-01  1.81874744E-04  7.55149089E-02  1.83093168E-04
  55    --   --    ??   --  --   4.01824418E-01  1.88519350E-04  4.18083078E-02  1.90507787E-04
  56    --   --    ??   --  --   8.66477895E-01  2.93976469E-04  3.63916025E-01  2.96953087E-04
  57    --   --    ??   --  --   2.01679868E-01  7.91233855E-05 -2.37157498E-03  8.01576248E-05
  58    --   --    ??   --  --   6.43104822E-01  2.21477008E-04  2.52552003E-01  2.23399899E-04
  59    --   --    ??   --  --   5.79438881E-01  1.85585646E-04  1.82981224E-01  1.87286004E-04
  60    --   --    ??   --  --   5.83767953E-02  2.22390061E-05  1.80517120E-02  2.24363228E-05
  61    --   --    ??   --  --   4.00888710E-01  1.38414926E-04  4.38816316E-02  1.40380832E-04
  62    --   --    ??   --  --   6.21798379E-02  2.06219372E-05 -3.26930606E-03  2.09222427E-05
------------------------------------------------------------------------------------------------
  Sum                            4.65942069E+03  6.73599616E+02 -1.94781951E-12  4.11999996E+02
```

The error bar is the root of the sum of the squares of the two changes in each element's mean. It covers the settings and the choice between these two functionals, and not the choice of how to divide space. The runs have the same k-points, so it doesn't cover those either.

| Element | First run (e) | Lighter settings (e) | HSE06 (e) | ± |
| --- | --- | --- | --- | --- |
| K | +0.917 | +0.915 | +0.920 | 0.005 |
| Ca | +1.728 | +1.728 | +1.744 | 0.016 |
| Ge | +2.797 | +2.796 | +2.816 | 0.020 |
| F | -0.760 | -0.760 | -0.765 | 0.006 |

Hirshfeld's rule divides space otherwise. It shares the density at each point among the atoms in proportion to their free, neutral densities, and usually gives smaller charges. Here it was applied to the smooth valence density of the first run.

```
* Integrated atomic properties
# Integrable properties 1 to 4
# Id   cp   ncp   Name  Z   mult     Volume            Pop             Lap          electrons
  1    1    1      F    9   --   6.23144027E+01  9.15888112E+00 -2.26853573E+00  7.19789778E+00
  2    2    2      F    9   --   6.16972519E+01  9.17268365E+00 -2.30224932E+00  7.18914943E+00
  3    3    3      F    9   --   6.41242703E+01  9.27139943E+00 -2.33952863E+00  7.19310220E+00
  4    4    4      F    9   --   6.23000339E+01  9.24050188E+00 -2.29674570E+00  7.19877394E+00
  5    5    5      F    9   --   6.75399511E+01  9.14577536E+00 -2.19191914E+00  7.19038509E+00
  6    6    6      F    9   --   6.37880868E+01  9.15555181E+00 -2.30670244E+00  7.18619230E+00
  7    7    7      F    9   --   6.97761240E+01  9.16997605E+00 -2.12755768E+00  7.20741055E+00
  8    8    8      F    9   --   6.45815668E+01  9.22097377E+00 -2.24293867E+00  7.20033743E+00
  9    9    9      F    9   --   6.28509840E+01  9.16769157E+00 -2.30411792E+00  7.20076816E+00
  10   10   10     F    9   --   6.45969939E+01  9.20042788E+00 -2.31297779E+00  7.19173095E+00
  11   11   11     F    9   --   6.27122928E+01  9.19457750E+00 -2.28567938E+00  7.19454779E+00
  12   12   12     F    9   --   5.95641529E+01  9.18923690E+00 -2.40894166E+00  7.17982097E+00
  13   13   13     F    9   --   6.37551869E+01  9.14109558E+00 -2.29860430E+00  7.18621786E+00
  14   14   14     F    9   --   6.94335071E+01  9.41440317E+00 -2.18304371E+00  7.20608026E+00
  15   15   15     F    9   --   6.43538496E+01  9.15445465E+00 -2.23381313E+00  7.19976275E+00
  16   16   16     F    9   --   6.76322400E+01  9.14501614E+00 -2.18880749E+00  7.19099376E+00
  17   17   17     F    9   --   6.73895283E+01  9.14401503E+00 -2.32762073E+00  7.17896389E+00
  18   18   18     F    9   --   5.46031631E+01  9.31517414E+00 -2.49933743E+00  7.18193168E+00
  19   19   19     F    9   --   6.29155280E+01  9.17816411E+00 -2.27443987E+00  7.19510653E+00
  20   20   20     F    9   --   7.07521455E+01  9.22766849E+00 -2.02227305E+00  7.22390931E+00
  21   21   21     F    9   --   6.91716731E+01  9.20843505E+00 -2.07487639E+00  7.22837098E+00
  22   22   22     F    9   --   6.15947042E+01  9.20229745E+00 -2.30780920E+00  7.18846910E+00
  23   23   23     F    9   --   6.89324841E+01  9.18179043E+00 -2.04828035E+00  7.22572729E+00
  24   24   24     F    9   --   6.06579271E+01  9.17247239E+00 -2.26596905E+00  7.19657986E+00
  25   25   25     F    9   --   6.09446227E+01  9.18692378E+00 -2.27565175E+00  7.19696799E+00
  26   26   26     F    9   --   6.45820868E+01  9.19818648E+00 -2.31388449E+00  7.19219163E+00
  27   27   27     F    9   --   6.27334681E+01  9.28232609E+00 -2.32931289E+00  7.20125243E+00
  28   28   28     F    9   --   6.92153602E+01  9.21638461E+00 -2.07034334E+00  7.22830765E+00
  29   29   29     F    9   --   7.06820139E+01  9.17315485E+00 -1.99916920E+00  7.22360185E+00
  30   30   30     F    9   --   6.40126355E+01  9.19793074E+00 -2.26827058E+00  7.19763202E+00
  31   31   31     F    9   --   6.42523697E+01  9.20189324E+00 -2.32880281E+00  7.19349683E+00
  32   32   32     F    9   --   6.90366437E+01  9.25406582E+00 -2.06432533E+00  7.22578168E+00
  33   33   33     F    9   --   6.40459192E+01  9.16462278E+00 -2.24839305E+00  7.19748482E+00
  34   34   34     F    9   --   5.95271011E+01  9.13537336E+00 -2.39715903E+00  7.18018069E+00
  35   35   35     F    9   --   6.75583582E+01  9.14916430E+00 -2.33018402E+00  7.17927071E+00
  36   36   36     F    9   --   5.46050680E+01  9.22043327E+00 -2.47659290E+00  7.18160943E+00
  37   37   37     K    19  --   2.07260686E+02  1.90963791E+01  2.96468621E+00  8.70364149E+00
  38   38   38     K    19  --   2.00518489E+02  1.87483415E+01  2.94751459E+00  8.69962519E+00
  39   39   39     K    19  --   2.01028303E+02  1.83968331E+01  2.94572361E+00  8.69848359E+00
  40   40   40     K    19  --   2.07611253E+02  1.88967433E+01  2.96479086E+00  8.70371418E+00
  41   41   41     Ca   20  --   1.92981392E+02  1.98842684E+01  6.10214640E+00  9.61411578E+00
  42   42   42     Ca   20  --   1.94458294E+02  1.90829858E+01  6.03854282E+00  9.58687007E+00
  43   43   43     Ca   20  --   1.93392708E+02  2.02274390E+01  6.03453127E+00  9.59109704E+00
  44   44   44     Ca   20  --   1.92031464E+02  1.91545295E+01  6.13482032E+00  9.61692075E+00
  45   45   45     Ge   32  --   1.25882051E+02  3.02710207E+01  7.45133004E+00  1.32747948E+01
  46   46   46     Ge   32  --   1.22654017E+02  3.08932502E+01  7.57119887E+00  1.32880435E+01
  47   47   47     Ge   32  --   1.27530972E+02  3.07380499E+01  7.57499964E+00  1.32847597E+01
  48   48   48     Ge   32  --   1.25058575E+02  3.28359316E+01  7.45893402E+00  1.32665941E+01
  49   49   49     Ge   32  --   1.25220162E+02  3.02558331E+01  7.55704204E+00  1.32657852E+01
  50   50   50     Ge   32  --   1.25558629E+02  3.02338634E+01  7.46859746E+00  1.32755515E+01
------------------------------------------------------------------------------------------------
  Sum                            4.65942069E+03  6.69868592E+02 -6.56585897E-11  4.12000004E+02
```

critic2 took 43.5 s, reading the grids included, with 16 threads (Intel(R) Xeon(R) Processor @ 2.80GHz).

| Element | Valence | Mean N | Hirshfeld charge (e) | Bader charge (e) |
| --- | --- | --- | --- | --- |
| K | 9 | 8.701 | +0.299 | +0.917 |
| Ca | 10 | 9.602 | +0.398 | +1.728 |
| Ge | 14 | 13.276 | +0.724 | +2.797 |
| F | 7 | 7.198 | -0.198 | -0.760 |

The nominal charges are oxidation states that were assumed with the composition, and not calculated, so they need not be this structure's. Against them the mean Bader charges are K +0.92 for +1 (92%), Ca +1.73 for +2 (86%), Ge +2.80 for +4 (70%) and F -0.76 for -1 (76%).

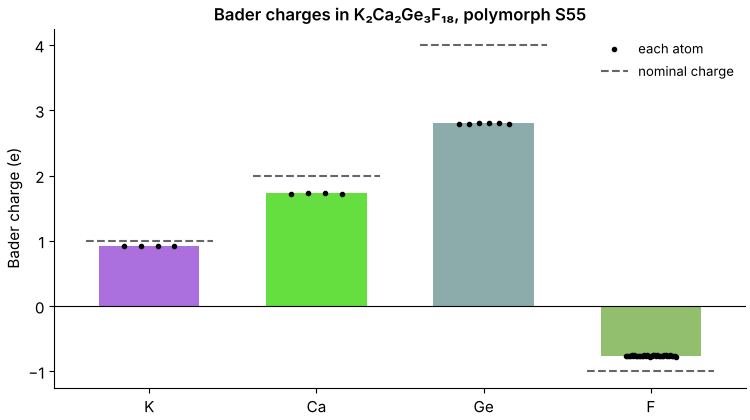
The Bader charge of each atom (dots) and each element's mean (bars), with the assumed nominal charges (dashed).

Neighbours are pairs with no third atom in the sphere that they span, and within 1.2 times either atom's nearest distance, with each distance scaled by the two covalent radii. A contact with under a fifth of the density of the densest one between the same elements is left out, as is one whose line dips twice. Along each pair's straight line the density of all electrons was interpolated, and its least value found. That lies close to the bond critical point of an unbent bond. It is low where closed shells touch, and higher where electrons are shared. Its place divides the distance into two radii.

| Pair | Distance (Å) | In the cell | Least density (e/Å³) | First radius (Å) | Second radius (Å) |
| --- | --- | --- | --- | --- | --- |
| Ge4–F29 | 1.751 | 1 | 0.986 | 0.84 | 0.91 |
| Ge5–F20 | 1.752 | 1 | 0.984 | 0.84 | 0.91 |
| Ge1–F7 | 1.782 | 1 | 0.918 | 0.86 | 0.93 |
| Ge6–F14 | 1.784 | 1 | 0.915 | 0.86 | 0.93 |
| Ge2–F23 | 1.785 | 1 | 0.913 | 0.86 | 0.93 |
| Ge2–F32 | 1.785 | 1 | 0.912 | 0.86 | 0.93 |
| Ge1–F5 | 1.788 | 1 | 0.907 | 0.86 | 0.93 |
| Ge6–F16 | 1.788 | 1 | 0.906 | 0.86 | 0.93 |
| Ge5–F11 | 1.790 | 1 | 0.883 | 0.86 | 0.93 |
| Ge4–F19 | 1.792 | 1 | 0.877 | 0.86 | 0.93 |
| Ge6–F13 | 1.793 | 1 | 0.879 | 0.86 | 0.93 |
| Ge3–F28 | 1.795 | 1 | 0.890 | 0.86 | 0.93 |
| Ge3–F21 | 1.795 | 1 | 0.890 | 0.86 | 0.93 |
| Ge1–F6 | 1.796 | 1 | 0.873 | 0.86 | 0.93 |
| Ge1–F17 | 1.801 | 1 | 0.861 | 0.86 | 0.94 |
| Ge4–F24 | 1.801 | 1 | 0.868 | 0.86 | 0.94 |
| Ge5–F25 | 1.802 | 1 | 0.866 | 0.86 | 0.94 |
| Ge6–F35 | 1.803 | 1 | 0.858 | 0.87 | 0.94 |
| Ge2–F22 | 1.806 | 1 | 0.853 | 0.87 | 0.94 |
| Ge2–F2 | 1.807 | 1 | 0.851 | 0.87 | 0.94 |
| Ge1–F8 | 1.810 | 1 | 0.853 | 0.87 | 0.94 |
| Ge4–F1 | 1.810 | 1 | 0.845 | 0.87 | 0.94 |
| Ge6–F15 | 1.810 | 1 | 0.852 | 0.87 | 0.94 |
| Ge4–F33 | 1.813 | 1 | 0.844 | 0.87 | 0.94 |
| Ge5–F30 | 1.813 | 1 | 0.842 | 0.87 | 0.94 |
| Ge5–F4 | 1.813 | 1 | 0.838 | 0.87 | 0.94 |
| Ge3–F10 | 1.816 | 1 | 0.831 | 0.87 | 0.94 |
| Ge3–F26 | 1.818 | 1 | 0.827 | 0.87 | 0.95 |
| Ge3–F3 | 1.818 | 1 | 0.826 | 0.87 | 0.95 |
| Ge3–F31 | 1.819 | 1 | 0.823 | 0.87 | 0.95 |
| Ge5–F34 | 1.825 | 1 | 0.812 | 0.88 | 0.95 |
| Ge4–F12 | 1.829 | 1 | 0.804 | 0.88 | 0.95 |
| Ge2–F9 | 1.833 | 1 | 0.794 | 0.88 | 0.95 |
| Ge2–F27 | 1.835 | 1 | 0.790 | 0.88 | 0.95 |
| Ge6–F36 | 1.856 | 1 | 0.755 | 0.89 | 0.97 |
| Ge1–F18 | 1.858 | 1 | 0.750 | 0.89 | 0.97 |
| Ca4–F11 | 2.225 | 1 | 0.289 | 1.13 | 1.09 |
| Ca1–F19 | 2.231 | 1 | 0.285 | 1.14 | 1.09 |
| Ca4–F13 | 2.271 | 1 | 0.255 | 1.16 | 1.11 |
| Ca1–F6 | 2.272 | 1 | 0.255 | 1.16 | 1.11 |
| Ca2–F27 | 2.273 | 1 | 0.260 | 1.16 | 1.11 |
| Ca3–F34 | 2.275 | 1 | 0.258 | 1.16 | 1.11 |
| Ca3–F9 | 2.280 | 1 | 0.256 | 1.16 | 1.12 |
| Ca2–F12 | 2.285 | 1 | 0.252 | 1.17 | 1.12 |
| Ca2–F4 | 2.300 | 1 | 0.252 | 1.17 | 1.13 |
| Ca4–F18 | 2.301 | 1 | 0.249 | 1.17 | 1.13 |
| Ca1–F36 | 2.302 | 1 | 0.248 | 1.17 | 1.13 |
| Ca3–F1 | 2.309 | 1 | 0.246 | 1.18 | 1.13 |
| Ca1–F31 | 2.320 | 1 | 0.224 | 1.18 | 1.14 |
| Ca4–F3 | 2.320 | 1 | 0.224 | 1.18 | 1.14 |
| Ca4–F22 | 2.347 | 1 | 0.213 | 1.20 | 1.15 |
| Ca4–F24 | 2.350 | 1 | 0.221 | 1.20 | 1.15 |
| Ca1–F2 | 2.353 | 1 | 0.210 | 1.20 | 1.15 |
| Ca1–F25 | 2.353 | 1 | 0.220 | 1.20 | 1.15 |
| Ca2–F26 | 2.361 | 1 | 0.201 | 1.20 | 1.16 |
| Ca3–F10 | 2.362 | 1 | 0.201 | 1.20 | 1.16 |
| Ca2–F18 | 2.382 | 1 | 0.201 | 1.21 | 1.17 |
| Ca3–F17 | 2.393 | 1 | 0.185 | 1.22 | 1.17 |
| Ca3–F36 | 2.396 | 1 | 0.194 | 1.22 | 1.17 |
| Ca2–F35 | 2.401 | 1 | 0.181 | 1.22 | 1.18 |
| Ca1–F30 | 2.427 | 1 | 0.182 | 1.24 | 1.19 |
| Ca4–F33 | 2.429 | 1 | 0.181 | 1.24 | 1.19 |
| Ca3–F15 | 2.466 | 1 | 0.166 | 1.23 | 1.23 |
| Ca2–F8 | 2.485 | 1 | 0.158 | 1.24 | 1.24 |
| Ca4–F5 | 2.603 | 1 | 0.116 | 1.30 | 1.30 |
| Ca1–F16 | 2.614 | 1 | 0.113 | 1.31 | 1.31 |
| K4–F29 | 2.443 | 1 | 0.175 | 1.29 | 1.15 |
| K1–F20 | 2.445 | 1 | 0.174 | 1.30 | 1.15 |
| K1–F15 | 2.571 | 1 | 0.134 | 1.34 | 1.23 |
| K4–F8 | 2.572 | 1 | 0.133 | 1.34 | 1.23 |
| K3–F33 | 2.589 | 1 | 0.124 | 1.35 | 1.24 |
| K2–F30 | 2.590 | 1 | 0.124 | 1.35 | 1.24 |
| K2–F7 | 2.609 | 1 | 0.120 | 1.36 | 1.25 |
| K3–F14 | 2.610 | 1 | 0.120 | 1.36 | 1.25 |
| K3–F25 | 2.616 | 1 | 0.119 | 1.36 | 1.26 |
| K2–F24 | 2.618 | 1 | 0.118 | 1.36 | 1.26 |
| K4–F4 | 2.653 | 1 | 0.107 | 1.38 | 1.27 |
| K1–F1 | 2.654 | 1 | 0.107 | 1.38 | 1.27 |
| K4–F23 | 2.688 | 1 | 0.105 | 1.40 | 1.29 |
| K1–F32 | 2.691 | 1 | 0.104 | 1.40 | 1.29 |
| K1–F28 | 2.694 | 1 | 0.101 | 1.40 | 1.29 |
| K4–F21 | 2.700 | 1 | 0.099 | 1.40 | 1.30 |
| K2–F28 | 2.757 | 1 | 0.089 | 1.43 | 1.32 |
| K3–F21 | 2.761 | 1 | 0.088 | 1.44 | 1.33 |
| K4–F9 | 2.797 | 1 | 0.080 | 1.45 | 1.34 |
| K1–F27 | 2.798 | 1 | 0.080 | 1.45 | 1.34 |
| K2–F23 | 2.818 | 1 | 0.074 | 1.47 | 1.35 |
| K3–F32 | 2.837 | 1 | 0.070 | 1.48 | 1.36 |
| K1–F26 | 2.853 | 1 | 0.069 | 1.48 | 1.37 |
| K4–F10 | 2.861 | 1 | 0.068 | 1.49 | 1.37 |
| K2–F3 | 2.907 | 1 | 0.063 | 1.51 | 1.40 |
| K3–F31 | 2.917 | 1 | 0.062 | 1.52 | 1.40 |
| K2–F16 | 2.952 | 1 | 0.053 | 1.54 | 1.42 |
| K3–F2 | 2.957 | 1 | 0.054 | 1.54 | 1.42 |
| K2–F21 | 2.964 | 1 | 0.056 | 1.51 | 1.45 |
| K2–F22 | 2.968 | 1 | 0.053 | 1.54 | 1.42 |
| K3–F5 | 2.971 | 1 | 0.051 | 1.54 | 1.43 |
| K3–F28 | 2.982 | 1 | 0.054 | 1.52 | 1.46 |
| K2–K3 | 3.906 | 1 | 0.010 | 1.95 | 1.95 |

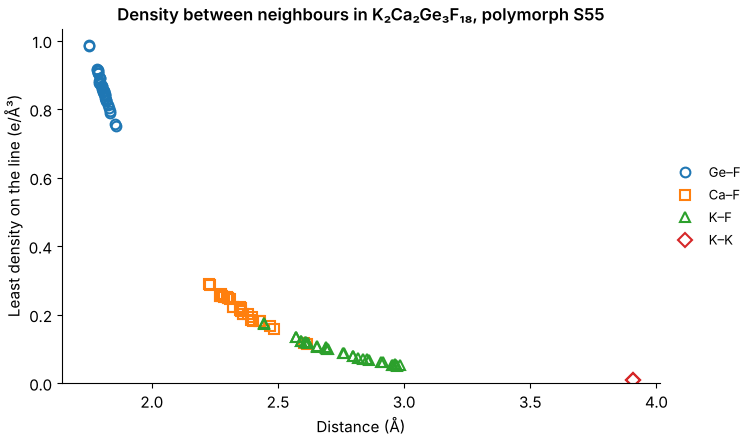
The least electron density on the straight line between each pair of neighbours, against their distance.

This is the density in e/Å³ along the densest contact of each pair of elements, against the share of the way from the first atom to the second.

| Share | Ge–F, 1.75 Å | Ca–F, 2.23 Å | K–F, 2.44 Å | K–K, 3.91 Å |
| --- | --- | --- | --- | --- |
| 0.15 | 63.1 | 8.21 | 5.9 | 2.99 |
| 0.20 | 30.3 | 5.42 | 3.92 | 1.31 |
| 0.25 | 12.7 | 3.77 | 2.71 | 0.486 |
| 0.30 | 5.28 | 2.25 | 1.62 | 0.171 |
| 0.35 | 2.42 | 1.23 | 0.894 | 0.0616 |
| 0.40 | 1.37 | 0.665 | 0.482 | 0.0246 |
| 0.45 | 1.03 | 0.389 | 0.271 | 0.013 |
| 0.50 | 1 | 0.293 | 0.184 | 0.0103 |
| 0.55 | 1.18 | 0.318 | 0.184 | 0.013 |
| 0.60 | 1.57 | 0.46 | 0.265 | 0.0245 |
| 0.65 | 2.21 | 0.774 | 0.467 | 0.0616 |
| 0.70 | 3.25 | 1.39 | 0.906 | 0.171 |
| 0.75 | 4.88 | 2.55 | 1.81 | 0.485 |
| 0.80 | 7.23 | 4.66 | 3.62 | 1.31 |
| 0.85 | 10.3 | 8.09 | 6.91 | 2.99 |

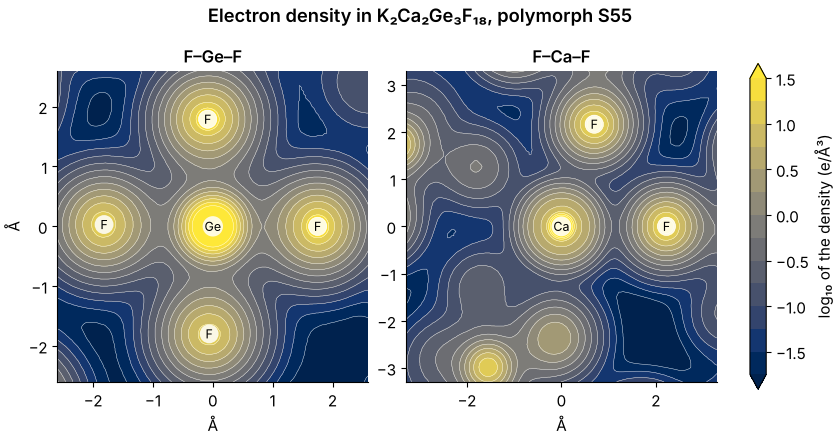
The density of all electrons in planes through F–Ge–F and F–Ca–F, with contours a quarter of a decade apart. Atoms within 0.35 Å of a plane are labelled.

The electron localisation function, ELF, is near 1 where electrons pair, 0.5 in a uniform gas, and near 0 between closed shells. It was found from the smooth valence orbitals on a grid of 60×60×60 points, so it is only qualitative near a nucleus, and means nothing inside the cores. These are its values along the same lines.

| Share | Ge–F | Ca–F | K–F | K–K |
| --- | --- | --- | --- | --- |
| 0.25 | 0.03 | 0.86 | 0.87 | 0.79 |
| 0.30 | 0.08 | 0.86 | 0.86 | 0.57 |
| 0.35 | 0.14 | 0.77 | 0.80 | 0.20 |
| 0.40 | 0.19 | 0.47 | 0.58 | 0.03 |
| 0.45 | 0.26 | 0.16 | 0.21 | 0.00 |
| 0.50 | 0.38 | 0.06 | 0.03 | 0.00 |
| 0.55 | 0.56 | 0.12 | 0.05 | 0.00 |
| 0.60 | 0.72 | 0.36 | 0.20 | 0.04 |
| 0.65 | 0.79 | 0.66 | 0.52 | 0.17 |
| 0.70 | 0.80 | 0.80 | 0.74 | 0.55 |
| 0.75 | 0.76 | 0.83 | 0.82 | 0.79 |

| Pair | Mean ELF where the density is least |
| --- | --- |
| Ge–F | 0.29 |
| Ca–F | 0.04 |
| K–F | 0.02 |
| K–K | 0.00 |

Its maxima above 0.6 that lie over 0.45 Å from every nucleus mark bonding pairs, lone pairs, or the closed outer shell of an anion or a cation. One this close to a heavy atom can lie inside its core. In a void with almost no density the function is unreliable. Those over 0.5 Å beyond the nearest atom's covalent radius aren't listed. This is the highest beside each site.

| Nearest site | ELF | Fractional position | Distance (Å) | Next nearest | Its distance (Å) |
| --- | --- | --- | --- | --- | --- |
| K1 | 0.97 | 0.067 0.183 0.750 | 1.73 | F20 | 2.13 |
| K4 | 0.88 | 0.983 0.150 0.317 | 0.72 | F8 | 2.17 |
| K3 | 0.88 | 0.233 0.767 0.817 | 0.67 | F33 | 2.09 |
| K2 | 0.88 | 0.433 0.150 0.400 | 0.66 | F30 | 2.08 |
| Ca3 | 0.87 | 0.133 0.533 0.167 | 0.62 | F34 | 1.99 |
| Ca2 | 0.87 | 0.850 0.717 0.067 | 0.64 | F4 | 2.06 |
| Ca4 | 0.87 | 0.800 0.700 0.600 | 0.63 | F13 | 1.97 |
| Ca1 | 0.87 | 0.567 0.967 0.717 | 0.58 | F31 | 1.96 |
| F5 | 0.86 | 0.033 0.967 0.783 | 0.54 | Ge1 | 2.02 |
| F16 | 0.86 | 0.650 0.000 0.417 | 0.53 | Ge6 | 2.08 |
| F8 | 0.86 | 0.767 0.950 0.017 | 0.57 | Ge1 | 2.06 |
| F24 | 0.86 | 0.650 0.400 0.650 | 0.55 | Ge4 | 2.06 |
| F32 | 0.86 | 0.167 0.467 0.650 | 0.56 | Ge2 | 2.04 |
| F4 | 0.86 | 0.967 0.950 0.350 | 0.56 | Ge5 | 2.07 |
| F6 | 0.86 | 0.817 0.017 0.767 | 0.57 | Ge1 | 2.07 |
| F1 | 0.86 | 0.083 0.367 0.867 | 0.55 | Ge4 | 2.07 |
| F25 | 0.86 | 0.217 0.750 0.600 | 0.57 | Ge5 | 2.11 |
| F35 | 0.86 | 0.583 0.783 0.117 | 0.57 | Ge6 | 2.07 |
| F15 | 0.86 | 0.367 0.483 0.100 | 0.55 | K1 | 2.04 |
| F13 | 0.86 | 0.717 0.783 0.433 | 0.54 | Ge6 | 1.98 |
| F33 | 0.86 | 0.050 0.583 0.750 | 0.55 | Ge4 | 2.06 |
| F30 | 0.86 | 0.300 0.017 0.433 | 0.52 | Ge5 | 2.09 |
| F23 | 0.86 | 0.317 0.250 0.533 | 0.53 | Ge2 | 2.08 |
| F17 | 0.86 | 0.133 0.200 0.100 | 0.53 | Ge1 | 1.99 |
| F14 | 0.86 | 0.317 0.800 0.150 | 0.54 | Ge6 | 2.06 |
| F7 | 0.86 | 0.133 0.917 0.067 | 0.56 | Ge1 | 2.04 |
| F22 | 0.86 | 0.483 0.533 0.467 | 0.55 | Ge2 | 2.09 |
| F29 | 0.86 | 0.850 0.200 0.567 | 0.54 | Ge4 | 2.04 |
| F2 | 0.86 | 0.450 0.750 0.750 | 0.54 | Ge2 | 2.07 |
| F28 | 0.86 | 0.383 0.217 0.017 | 0.53 | Ge3 | 2.03 |
| F20 | 0.86 | 0.133 0.017 0.667 | 0.53 | Ge5 | 1.99 |
| F11 | 0.86 | 0.883 0.683 0.400 | 0.55 | Ge5 | 2.01 |
| F21 | 0.86 | 0.583 0.100 0.200 | 0.54 | Ge3 | 1.98 |
| F34 | 0.86 | 0.100 0.700 0.250 | 0.57 | Ge5 | 2.07 |
| F9 | 0.86 | 0.133 0.433 0.417 | 0.54 | Ge2 | 2.07 |
| F19 | 0.86 | 0.750 0.233 0.817 | 0.53 | Ge4 | 1.99 |
| F27 | 0.86 | 0.500 0.450 0.783 | 0.53 | Ge2 | 2.02 |
| F10 | 0.86 | 0.867 0.283 0.183 | 0.54 | Ge3 | 2.06 |
| F3 | 0.86 | 0.683 0.350 0.350 | 0.55 | Ge3 | 2.01 |
| F31 | 0.86 | 0.517 0.133 0.850 | 0.57 | Ge3 | 2.08 |
| F36 | 0.86 | 0.383 0.667 0.400 | 0.53 | Ge6 | 2.02 |
| F26 | 0.85 | 0.583 0.433 0.050 | 0.53 | Ge3 | 2.05 |
| F12 | 0.85 | 0.933 0.583 0.967 | 0.54 | Ge4 | 2.01 |
| F18 | 0.85 | 0.850 0.700 0.833 | 0.57 | Ge1 | 2.10 |

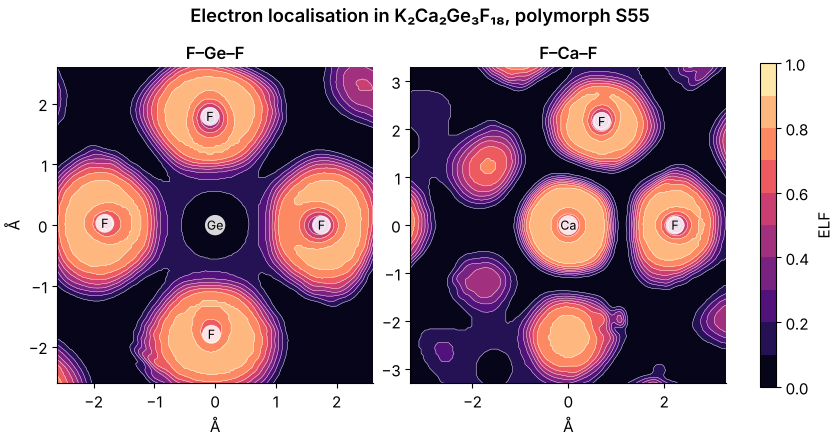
The electron localisation function of the valence electrons in planes through F–Ge–F and F–Ca–F. Atoms within 0.35 Å of a plane are labelled, and values inside their cores mean nothing. Any specks or ragged edges where the density is low are numerical noise.

VASP averages an electron's electrostatic energy in the smooth density over a small sphere round each nucleus. Between atoms of one element, a lower energy tends to bind the core electrons more tightly. It isn't a core level, which also feels exchange and correlation, and the true shape of the atom's own shells inside its sphere. So calculated core levels can split by more or less. These are VASP's values in eV, with the atoms in order of atomic number.

```
 average (electrostatic) potential at core
       1-120.8717       2-120.6299       3-120.7006       4-120.8736       5-120.5309
       6-120.7495       7-120.4193       8-120.6874       9-120.6246      10-120.8692
      11-120.6213      12-120.8850      13-120.7458      14-120.4400      15-120.7022
      16-120.5224      17-120.9584      18-120.9223      19-120.6101      20-120.2109
      21-120.3428      22-120.6336      23-120.1767      24-120.7015      25-120.7023
      26-120.8724      27-120.6298      28-120.3422      29-120.2078      30-120.6729
      31-120.7045      32-120.1709      33-120.6718      34-120.8803      35-120.9595
      36-120.9080      37 -82.7539      38 -82.9386      39 -82.9574      40 -82.7472
      41-100.8286      42-101.2395      43-101.2206      44-100.8079      45 -38.6542
      46 -38.4582      47 -38.6502      48 -38.5399      49 -38.5424      50 -38.6529
```

| Site | Energy at the core (eV) | Below the element's mean (eV) | Madelung potential of the Bader charges (V) | Of the nominal charges (V) |
| --- | --- | --- | --- | --- |
| K1 | -82.754 | -0.10 | -9.48 | -11.21 |
| K2 | -82.939 | +0.09 | -9.28 | -11.01 |
| K3 | -82.957 | +0.11 | -9.26 | -10.98 |
| K4 | -82.747 | -0.10 | -9.49 | -11.22 |
| Ca1 | -100.829 | -0.20 | -16.17 | -19.39 |
| Ca2 | -101.240 | +0.22 | -15.94 | -19.00 |
| Ca3 | -101.221 | +0.20 | -15.96 | -19.02 |
| Ca4 | -100.808 | -0.22 | -16.18 | -19.41 |
| Ge1 | -38.654 | +0.07 | -28.21 | -39.29 |
| Ge2 | -38.458 | -0.12 | -28.70 | -39.85 |
| Ge3 | -38.650 | +0.07 | -28.56 | -39.61 |
| Ge4 | -38.540 | -0.04 | -28.84 | -39.99 |
| Ge5 | -38.542 | -0.04 | -28.86 | -40.01 |
| Ge6 | -38.653 | +0.07 | -28.20 | -39.28 |
| F1 | -120.872 | +0.23 | +10.46 | +14.04 |
| F2 | -120.630 | -0.01 | +10.19 | +13.93 |
| F3 | -120.701 | +0.06 | +10.35 | +13.96 |
| F4 | -120.874 | +0.23 | +10.48 | +14.05 |
| F5 | -120.531 | -0.11 | +9.67 | +13.39 |
| F6 | -120.749 | +0.11 | +10.48 | +14.39 |
| F7 | -120.419 | -0.22 | +9.72 | +13.39 |
| F8 | -120.687 | +0.04 | +10.20 | +13.84 |
| F9 | -120.625 | -0.02 | +10.33 | +13.87 |
| F10 | -120.869 | +0.23 | +10.43 | +14.18 |
| F11 | -120.621 | -0.02 | +10.29 | +14.02 |
| F12 | -120.885 | +0.24 | +10.68 | +14.31 |
| F13 | -120.746 | +0.10 | +10.47 | +14.38 |
| F14 | -120.440 | -0.20 | +9.77 | +13.44 |
| F15 | -120.702 | +0.06 | +10.21 | +13.87 |
| F16 | -120.522 | -0.12 | +9.67 | +13.37 |
| F17 | -120.958 | +0.32 | +10.29 | +13.97 |
| F18 | -120.922 | +0.28 | +11.44 | +15.24 |
| F19 | -120.610 | -0.03 | +10.29 | +14.01 |
| F20 | -120.211 | -0.43 | +9.27 | +12.89 |
| F21 | -120.343 | -0.30 | +9.64 | +13.16 |
| F22 | -120.634 | -0.01 | +10.19 | +13.95 |
| F23 | -120.177 | -0.47 | +9.42 | +13.02 |
| F24 | -120.701 | +0.06 | +10.42 | +14.06 |
| F25 | -120.702 | +0.06 | +10.41 | +14.04 |
| F26 | -120.872 | +0.23 | +10.45 | +14.19 |
| F27 | -120.630 | -0.01 | +10.35 | +13.88 |
| F28 | -120.342 | -0.30 | +9.64 | +13.17 |
| F29 | -120.208 | -0.44 | +9.27 | +12.90 |
| F30 | -120.673 | +0.03 | +10.18 | +13.70 |
| F31 | -120.704 | +0.06 | +10.37 | +13.97 |
| F32 | -120.171 | -0.47 | +9.41 | +13.01 |
| F33 | -120.672 | +0.03 | +10.18 | +13.70 |
| F34 | -120.880 | +0.24 | +10.67 | +14.32 |
| F35 | -120.960 | +0.32 | +10.30 | +13.97 |
| F36 | -120.908 | +0.26 | +11.42 | +15.23 |

The Madelung potentials are Ewald sums over point charges at the other nuclei. A higher one binds electrons more tightly, but it leaves out the atom's own charge and the shapes of its neighbours, so it need not follow small shifts. Their energy, E = ½ Σ qV, is -9.04 eV per atom with the Bader charges and -16.49 with the nominal ones.

## Thermal expansion and heat capacity of polymorph S55

The phonons here are calculated in the learned interatomic potential that was used for the structure search.

A harmonic crystal doesn't expand. A real one does because its frequencies change with strain, so that straining it can lower the phonons' free energy at the cost of some elastic energy. Two routes are taken. The first expands to first order about the static structure, which gives every direction. The second finds the least of the free energy over several volumes, which also gives the bulk modulus against temperature, but it keeps the static shape of the cell at each volume. Neither includes the change of frequency that the phonons' own amplitudes bring.

### Polymorph S55

The structure (P1, 50 atoms) was taken from DFT and relaxed again in the learned potential, since phonons need a structure at rest in the forces that are used. Its volume went from 13.809 to 14.097 Å³ per atom, a change of 2.1%, and the furthest that an atom moved within the cell was 0.243 Å. The conventional cell is then a = 9.723, b = 9.723 and c = 9.702 Å, with α = 107.9°, β = 109.5° and γ = 111.1°.

The force constants come from moving each of the 50 atoms of the primitive cell by ±0.02 Å along three axes, in a supercell of 3050 atoms whose shortest repeat is 36.0 Å. On a mesh of 6×6×6 wave vectors, which avoids Γ, the frequencies reach 21.74 THz and average 9.12 THz. The lowest is 0.15 THz, so none is imaginary.

The mesh's modes are spread as follows, per atom of the crystal. Each mode is divided among the elements by their shares of its kinetic energy.

| Frequency (THz) | All | F | K | Ca | Ge |
| --- | --- | --- | --- | --- | --- |
| 0.00 to 0.72 | 0.0128 | 0.0065 | 0.0024 | 0.0011 | 0.0028 |
| 0.72 to 1.45 | 0.0957 | 0.0514 | 0.0239 | 0.0062 | 0.0143 |
| 1.45 to 2.17 | 0.1985 | 0.1234 | 0.0398 | 0.0076 | 0.0278 |
| 2.17 to 2.90 | 0.2248 | 0.1420 | 0.0354 | 0.0087 | 0.0388 |
| 2.90 to 3.62 | 0.1774 | 0.1169 | 0.0263 | 0.0065 | 0.0276 |
| 3.62 to 4.35 | 0.1313 | 0.0800 | 0.0252 | 0.0051 | 0.0210 |
| 4.35 to 5.07 | 0.0794 | 0.0258 | 0.0447 | 0.0039 | 0.0050 |
| 5.07 to 5.80 | 0.0943 | 0.0331 | 0.0209 | 0.0380 | 0.0023 |
| 5.80 to 6.52 | 0.1711 | 0.1083 | 0.0105 | 0.0490 | 0.0033 |
| 6.52 to 7.25 | 0.2363 | 0.1912 | 0.0063 | 0.0350 | 0.0038 |
| 7.25 to 7.97 | 0.0969 | 0.0619 | 0.0014 | 0.0312 | 0.0023 |
| 7.97 to 8.70 | 0.0415 | 0.0194 | 0.0003 | 0.0200 | 0.0017 |
| 8.70 to 9.42 | 0.0485 | 0.0452 | 0.0001 | 0.0003 | 0.0029 |
| 9.42 to 10.15 | 0.2430 | 0.2160 | 0.0006 | 0.0033 | 0.0231 |
| 10.15 to 10.87 | 0.1589 | 0.1219 | 0.0005 | 0.0048 | 0.0317 |
| 10.87 to 11.60 | 0.1333 | 0.0922 | 0.0006 | 0.0075 | 0.0331 |
| 11.60 to 12.32 | 0.0957 | 0.0677 | 0.0005 | 0.0068 | 0.0208 |
| 12.32 to 13.04 | 0.0406 | 0.0334 | 0.0001 | 0.0025 | 0.0046 |
| 13.77 to 14.49 | 0.0259 | 0.0255 | 0.0000 | 0.0002 | 0.0002 |
| 14.49 to 15.22 | 0.1022 | 0.1009 | 0.0001 | 0.0005 | 0.0007 |
| 15.22 to 15.94 | 0.0881 | 0.0862 | 0.0001 | 0.0005 | 0.0014 |
| 15.94 to 16.67 | 0.0237 | 0.0231 | 0.0000 | 0.0001 | 0.0005 |
| 16.67 to 17.39 | 0.0148 | 0.0119 | 0.0000 | 0.0000 | 0.0028 |
| 17.39 to 18.12 | 0.0643 | 0.0500 | 0.0000 | 0.0001 | 0.0142 |
| 18.12 to 18.84 | 0.0993 | 0.0772 | 0.0001 | 0.0002 | 0.0218 |
| 18.84 to 19.57 | 0.1019 | 0.0834 | 0.0000 | 0.0003 | 0.0182 |
| 19.57 to 20.29 | 0.1187 | 0.1021 | 0.0001 | 0.0005 | 0.0161 |
| 20.29 to 21.02 | 0.0411 | 0.0309 | 0.0000 | 0.0002 | 0.0100 |
| 21.02 to 21.74 | 0.0400 | 0.0326 | 0.0001 | 0.0001 | 0.0072 |

#### Heat capacity and entropy

With x = hν/kT, a mode adds k·x²eˣ/(eˣ − 1)² to the heat capacity, k[x/(eˣ − 1) − ln(1 − e⁻ˣ)] to the entropy, and hν/2 + kT ln(1 − e⁻ˣ) to the free energy. These are averaged over the mesh, and given per atom. The mean square frequency is 117.91 THz², which corresponds to a Debye temperature of (h/k)·√(5⟨ν²⟩/3) = 673 K.

| T (K) | Free energy (meV) | Energy (meV) | Entropy (k) | Cv (k) | Cv (J/(g K)) |
| --- | --- | --- | --- | --- | --- |
| 0 | 56.57 | 56.57 | 0.0000 | 0.0000 | 0.0000 |
| 30 | 56.46 | 56.83 | 0.1418 | 0.2954 | 0.0855 |
| 40 | 56.29 | 57.15 | 0.2479 | 0.4485 | 0.1298 |
| 50 | 56.03 | 57.60 | 0.3636 | 0.5920 | 0.1713 |
| 75 | 54.92 | 59.23 | 0.6670 | 0.9202 | 0.2663 |
| 100 | 53.15 | 61.54 | 0.9725 | 1.2114 | 0.3506 |
| 125 | 50.74 | 64.42 | 1.2707 | 1.4650 | 0.4240 |
| 150 | 47.69 | 67.82 | 1.5576 | 1.6825 | 0.4869 |
| 200 | 39.81 | 75.85 | 2.0910 | 2.0229 | 0.5855 |
| 250 | 29.75 | 85.11 | 2.5698 | 2.2635 | 0.6551 |
| 300 | 17.73 | 95.25 | 2.9984 | 2.4332 | 0.7042 |
| 350 | 3.97 | 106.01 | 3.3831 | 2.5543 | 0.7393 |
| 400 | −11.36 | 117.21 | 3.7302 | 2.6424 | 0.7648 |
| 450 | −28.13 | 128.75 | 4.0454 | 2.7078 | 0.7837 |
| 500 | −46.19 | 140.53 | 4.3334 | 2.7574 | 0.7980 |
| 600 | −85.78 | 164.61 | 4.8427 | 2.8259 | 0.8178 |
| 700 | −129.45 | 189.16 | 5.2818 | 2.8694 | 0.8304 |
| 800 | −176.66 | 214.02 | 5.6670 | 2.8987 | 0.8389 |
| 900 | −226.99 | 239.09 | 6.0097 | 2.9192 | 0.8448 |
| 1000 | −280.13 | 264.31 | 6.3180 | 2.9341 | 0.8492 |

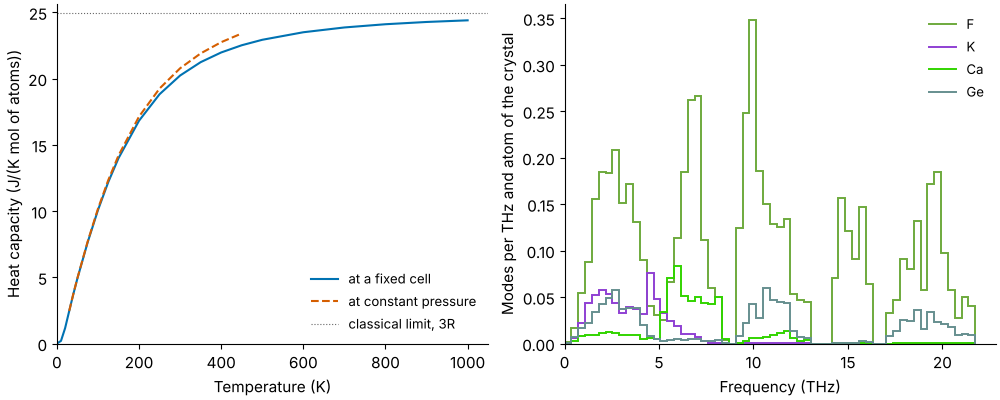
The lattice's heat capacity in S55 (left), and the density of the phonons from which it comes, divided among the elements by their shares of each mode's kinetic energy (right). The curve at constant pressure ends before the strain from warming passes 1.7% in the mean or 3% in one direction.

#### Stiffness

The cell was strained by ±0.6% in each of the six Voigt directions, with shears as engineering strains, and its atoms were relaxed each time. x, y and z are the Cartesian axes in which the conventional cell's unit vectors are a = (1.000, −0.013, 0.004), b = (−0.347, 0.938, −0.005), c = (−0.344, −0.451, 0.824). Stresses are in GPa, and positive in tension.

| Strain | xx | yy | zz | yz | xz | xy | Energy (meV/atom) | Largest shift (Å) |
| --- | --- | --- | --- | --- | --- | --- | --- | --- |
| +xx | 0.274 | 0.102 | 0.126 | 0.034 | −0.003 | 0.057 | 0.076 | 0.043 |
| −xx | −0.287 | −0.107 | −0.133 | −0.034 | 0.003 | −0.058 | 0.078 | 0.042 |
| +yy | 0.102 | 0.323 | 0.128 | −0.008 | −0.032 | 0.016 | 0.086 | 0.031 |
| −yy | −0.108 | −0.341 | −0.135 | 0.011 | 0.033 | −0.017 | 0.089 | 0.030 |
| +zz | 0.126 | 0.125 | 0.439 | 0.038 | −0.053 | 0.001 | 0.120 | 0.043 |
| −zz | −0.133 | −0.139 | −0.459 | −0.044 | 0.062 | −0.006 | 0.123 | 0.044 |
| +yz | 0.035 | −0.012 | 0.040 | 0.124 | −0.024 | 0.006 | 0.036 | 0.024 |
| −yz | −0.033 | 0.008 | −0.042 | −0.125 | 0.025 | −0.006 | 0.033 | 0.022 |
| +xz | −0.003 | −0.033 | −0.059 | −0.025 | 0.143 | 0.007 | 0.041 | 0.021 |
| −xz | 0.002 | 0.032 | 0.056 | 0.024 | −0.140 | −0.008 | 0.040 | 0.020 |
| +xy | 0.059 | 0.014 | 0.005 | 0.006 | 0.007 | 0.051 | 0.016 | 0.032 |
| −xy | −0.057 | −0.018 | 0.000 | −0.006 | −0.008 | −0.051 | 0.016 | 0.032 |

Each column of the stiffness is the difference between two such stresses over 0.012. So C₁₁ = (0.274 − (−0.287))/0.012 = 46.8 GPa. Making the matrix symmetric and giving it the relaxed structure's symmetry changes no entry by more than 0.1 GPa.

| C (GPa) | xx | yy | zz | yz | xz | xy |
| --- | --- | --- | --- | --- | --- | --- |
| xx | 46.8 | 17.5 | 21.6 | 5.7 | −0.4 | 9.7 |
| yy | 17.5 | 55.4 | 22.0 | −1.7 | −5.4 | 2.7 |
| zz | 21.6 | 22.0 | 74.8 | 6.8 | −9.6 | 0.5 |
| yz | 5.7 | −1.7 | 6.8 | 20.7 | −4.0 | 1.0 |
| xz | −0.4 | −5.4 | −9.6 | −4.0 | 23.6 | 1.2 |
| xy | 9.7 | 2.7 | 0.5 | 1.0 | 1.2 | 8.5 |

Its least eigenvalue is 5.8 GPa, so it resists every strain. Its inverse is the compliance S, and one over the sum of S's upper left nine entries is the static bulk modulus under even pressure, 26.6 GPa.

#### Grüneisen parameters

The force constants were calculated again in each of the twelve strained cells. A mode with eigenvector e and angular frequency ω then has γᵢ = −⟨e|∂D/∂εᵢ|e⟩/(2ω²) = −∂ln ω/∂εᵢ, where D is the dynamical matrix, and its volume parameter is the mean of γ along x, y and z. The optical modes at Γ are these. Modes within 0.005 THz share their mean. No separate long-range electric term is added to the phonons, so the splitting of longitudinal from transverse optical modes is missing at Γ and rough near it.

| Mode | THz | Mostly | γ xx | γ yy | γ zz | γ volume |
| --- | --- | --- | --- | --- | --- | --- |
| 4 | 0.66 | F 64% | 4.37 | 7.54 | 2.91 | 4.94 |
| 5 | 1.19 | F 56% | 2.32 | 2.66 | −0.25 | 1.58 |
| 6 | 1.25 | K 55% | 8.50 | 4.14 | 6.94 | 6.53 |
| 7 | 1.42 | K 50% | 2.66 | 3.32 | 1.59 | 2.52 |
| 8 | 1.62 | F 68% | −0.64 | 0.68 | −1.27 | −0.41 |
| 9 | 1.69 | F 71% | 1.64 | 1.29 | 0.94 | 1.29 |
| 10 | 1.79 | F 62% | 4.62 | 3.98 | 4.33 | 4.31 |
| 11 | 1.80 | F 67% | 3.19 | 1.70 | 1.27 | 2.05 |
| 12 | 2.01 | F 84% | −0.13 | −0.31 | −0.08 | −0.17 |
| 13 | 2.06 | F 70% | 2.49 | 2.64 | 2.74 | 2.62 |
| 14 | 2.18 | F 76% | 2.68 | 1.26 | 2.03 | 1.99 |
| 15 | 2.21 | F 53% | 2.08 | 2.64 | 3.00 | 2.57 |
| 16 | 2.24 | F 62% | 1.91 | 0.61 | 0.57 | 1.03 |
| 17 | 2.31 | F 59% | 1.32 | 0.89 | 1.51 | 1.24 |
| 18 | 2.35 | F 81% | 1.98 | 1.36 | 2.51 | 1.95 |
| 19 | 2.47 | F 62% | 2.43 | 2.35 | 1.75 | 2.18 |
| 20 | 2.54 | F 67% | 1.80 | 1.32 | 2.87 | 1.99 |
| 21 | 2.61 | F 49% | 0.68 | 0.37 | 0.57 | 0.54 |
| 22 | 2.64 | F 71% | 1.38 | 1.58 | 0.96 | 1.31 |
| 23 | 2.66 | F 56% | 2.61 | 2.51 | 1.91 | 2.34 |
| 24 | 2.67 | F 65% | 0.75 | 1.28 | 2.03 | 1.35 |
| 25 | 2.86 | F 77% | 0.95 | 0.50 | 1.23 | 0.89 |
| 26 | 2.91 | F 48% | 1.87 | 1.94 | 2.60 | 2.14 |
| 27 | 2.99 | F 76% | 2.81 | 3.01 | 2.30 | 2.71 |
| 28 | 3.04 | F 58% | 1.35 | 1.13 | 3.06 | 1.84 |
| 29 | 3.07 | F 58% | 2.05 | 1.92 | 0.72 | 1.56 |
| 30 | 3.09 | F 62% | 1.52 | 1.58 | 1.45 | 1.51 |
| 31 | 3.16 | F 59% | 1.06 | 0.88 | 2.62 | 1.52 |
| 32 | 3.26 | F 75% | 1.64 | 1.48 | 2.15 | 1.76 |
| 33 | 3.27 | F 71% | 2.42 | 2.39 | 2.77 | 2.53 |
| 34 | 3.48 | F 56% | 1.99 | 2.43 | 1.85 | 2.09 |
| 35 | 3.56 | F 69% | 1.35 | 1.87 | 1.00 | 1.41 |
| 36 | 3.63 | F 66% | 1.98 | 1.82 | 1.88 | 1.89 |
| 37 | 3.69 | F 74% | 1.86 | 1.91 | 2.12 | 1.96 |
| 38 | 3.78 | F 65% | 1.59 | 0.91 | 3.77 | 2.09 |
| 39 | 3.88 | F 59% | 1.52 | 1.56 | 1.04 | 1.38 |
| 40 | 3.89 | K 41% | 3.10 | 2.55 | 3.67 | 3.11 |
| 41 | 4.00 | F 67% | 2.47 | 2.47 | 3.11 | 2.68 |
| 42 | 4.28 | F 63% | 1.93 | 1.72 | 1.64 | 1.76 |
| 43 | 4.42 | K 79% | 3.17 | 3.99 | 1.69 | 2.95 |
| 44 | 4.47 | K 58% | 1.95 | 2.90 | 2.38 | 2.41 |
| 45 | 4.67 | K 47% | 1.21 | 1.74 | 2.21 | 1.72 |
| 46 | 4.86 | K 63% | 1.05 | 1.39 | 2.90 | 1.78 |
| 47 | 5.36 | Ca 41% | 1.39 | 1.49 | 2.12 | 1.67 |
| 48 | 5.43 | Ca 37% | 1.05 | 1.10 | 1.97 | 1.37 |
| 49 | 5.65 | Ca 63% | 0.60 | 0.80 | 0.94 | 0.78 |
| 50 | 5.67 | F 42% | 0.18 | 0.52 | 1.68 | 0.79 |
| 51 | 5.70 | Ca 38% | 1.10 | 1.22 | 1.47 | 1.26 |
| 52 | 5.91 | F 46% | 0.79 | 0.75 | 1.15 | 0.90 |
| 53 | 6.00 | F 59% | 0.54 | 0.38 | 0.52 | 0.48 |
| 54 | 6.01 | Ca 60% | 0.86 | 1.19 | 1.50 | 1.18 |
| 55 | 6.03 | F 63% | 0.33 | 0.39 | 1.01 | 0.58 |
| 56 | 6.07 | F 62% | 0.59 | 0.52 | 1.03 | 0.71 |
| 57 | 6.16 | F 56% | 0.62 | 0.66 | 1.04 | 0.78 |
| 58 | 6.29 | F 91% | 0.34 | 0.32 | 0.82 | 0.49 |
| 59 | 6.43 | F 92% | 0.74 | 0.74 | 0.82 | 0.77 |
| 60 | 6.51 | F 84% | 0.36 | 0.46 | 0.81 | 0.54 |
| 61 | 6.57 | F 83% | 0.31 | 0.51 | 0.96 | 0.59 |
| 62 | 6.60 | F 91% | 0.31 | 0.36 | 0.63 | 0.44 |
| 63 | 6.65 | F 81% | 1.01 | 1.15 | 0.86 | 1.01 |
| 64 | 6.77 | F 62% | 0.78 | 0.93 | 0.54 | 0.75 |
| 65 | 6.86 | F 74% | 0.75 | 0.83 | 0.73 | 0.77 |
| 66 | 6.88 | F 86% | 0.81 | 0.88 | 1.24 | 0.98 |
| 67 | 6.93 | F 90% | 0.66 | 0.67 | 0.55 | 0.63 |
| 68 | 6.95 | F 94% | 0.55 | 0.73 | 0.41 | 0.57 |
| 69 | 7.05 | F 78% | 0.42 | 0.38 | 0.89 | 0.56 |
| 70 | 7.12 | F 90% | 0.55 | 0.70 | 0.48 | 0.58 |
| 71 | 7.21 | F 69% | 0.82 | 0.97 | 0.70 | 0.83 |
| 72 | 7.26 | F 74% | 0.65 | 0.87 | 1.58 | 1.03 |
| 73 | 7.30 | F 85% | 0.68 | 0.76 | 1.10 | 0.85 |
| 74 | 7.45 | F 66% | 0.68 | 0.76 | 0.62 | 0.69 |
| 75 | 7.85 | F 50% | 1.06 | 1.27 | 1.14 | 1.15 |
| 76 | 7.94 | F 57% | 0.82 | 0.86 | 1.33 | 1.00 |
| 77 | 8.07 | F 62% | 0.43 | 0.45 | 1.53 | 0.81 |
| 78 | 8.16 | Ca 59% | 0.63 | 0.78 | 0.91 | 0.78 |
| 79 | 9.29 | F 95% | 0.14 | 0.20 | 0.18 | 0.18 |
| 80 | 9.38 | F 88% | 0.19 | 0.18 | 0.32 | 0.23 |
| 81 | 9.38 | F 95% | 0.19 | 0.18 | 0.32 | 0.23 |
| 82 | 9.53 | F 92% | 0.16 | 0.21 | 0.22 | 0.20 |
| 83 | 9.63 | F 89% | 0.22 | 0.24 | 0.35 | 0.27 |
| 84 | 9.69 | F 89% | 0.27 | 0.26 | 0.28 | 0.27 |
| 85 | 9.69 | F 91% | 0.27 | 0.26 | 0.28 | 0.27 |
| 86 | 9.74 | F 78% | 0.07 | 0.16 | 0.01 | 0.08 |
| 87 | 9.82 | F 92% | 0.29 | 0.29 | 0.32 | 0.30 |
| 88 | 9.86 | F 86% | 0.32 | 0.30 | 0.26 | 0.29 |
| 89 | 9.91 | F 85% | 0.18 | 0.20 | 0.53 | 0.30 |
| 90 | 9.99 | F 75% | 0.18 | 0.25 | 0.37 | 0.27 |
| 91 | 10.01 | F 93% | 0.20 | 0.26 | 0.13 | 0.20 |
| 92 | 10.06 | F 85% | 0.25 | 0.22 | 0.31 | 0.26 |
| 93 | 10.07 | F 92% | 0.40 | 0.44 | 0.33 | 0.39 |
| 94 | 10.15 | F 87% | 0.45 | 0.45 | 0.36 | 0.42 |
| 95 | 10.23 | F 90% | 0.55 | 0.51 | 0.53 | 0.53 |
| 96 | 10.35 | F 92% | 0.29 | 0.30 | 0.44 | 0.34 |
| 97 | 10.50 | F 72% | 0.24 | 0.20 | 0.37 | 0.27 |
| 98 | 10.52 | F 65% | 0.25 | 0.21 | 0.09 | 0.18 |
| 99 | 10.56 | F 62% | 0.17 | 0.22 | 0.16 | 0.18 |
| 100 | 10.77 | F 70% | 0.21 | 0.25 | 0.03 | 0.17 |
| 101 | 10.89 | F 64% | 0.23 | 0.21 | 0.36 | 0.27 |
| 102 | 10.91 | F 76% | 0.44 | 0.40 | 0.31 | 0.38 |
| 103 | 11.06 | F 67% | 0.25 | 0.25 | 0.33 | 0.27 |
| 104 | 11.07 | F 67% | 0.25 | 0.25 | 0.33 | 0.27 |
| 105 | 11.22 | F 77% | 0.16 | 0.29 | −0.30 | 0.05 |
| 106 | 11.25 | F 71% | 0.20 | 0.26 | 0.35 | 0.27 |
| 107 | 11.46 | F 71% | 0.28 | 0.20 | 0.45 | 0.31 |
| 108 | 11.53 | F 71% | 0.44 | 0.32 | 0.50 | 0.42 |
| 109 | 11.84 | F 63% | 0.21 | 0.14 | 0.27 | 0.21 |
| 110 | 11.87 | F 67% | 0.35 | 0.39 | 0.27 | 0.34 |
| 111 | 11.98 | F 72% | 0.28 | 0.34 | 0.15 | 0.26 |
| 112 | 12.10 | F 72% | 0.64 | 0.49 | 0.57 | 0.57 |
| 113 | 12.55 | F 84% | 0.53 | 0.45 | 1.43 | 0.80 |
| 114 | 12.60 | F 81% | 0.54 | 0.51 | 1.63 | 0.89 |
| 115 | 14.34 | F 99% | 0.28 | 0.33 | 0.34 | 0.31 |
| 116 | 14.52 | F 99% | 0.35 | 0.51 | 0.13 | 0.33 |
| 117 | 14.60 | F 99% | 0.43 | 0.50 | 0.24 | 0.39 |
| 118 | 14.70 | F 99% | 0.44 | 0.47 | 0.76 | 0.56 |
| 119 | 14.90 | F 99% | 0.45 | 0.35 | 0.48 | 0.43 |
| 120 | 15.03 | F 99% | 0.24 | 0.26 | 0.51 | 0.34 |
| 121 | 15.09 | F 99% | 0.50 | 0.45 | 0.74 | 0.56 |
| 122 | 15.45 | F 97% | 0.54 | 0.64 | 0.28 | 0.48 |
| 123 | 15.58 | F 97% | 0.25 | 0.32 | 0.34 | 0.30 |
| 124 | 15.67 | F 98% | 0.36 | 0.42 | 0.78 | 0.52 |
| 125 | 15.82 | F 98% | 0.22 | 0.31 | 0.55 | 0.36 |
| 126 | 16.09 | F 97% | 0.25 | 0.34 | 0.58 | 0.39 |
| 127 | 17.23 | F 81% | 0.12 | 0.12 | 0.36 | 0.20 |
| 128 | 17.61 | F 77% | 0.46 | 0.40 | 0.44 | 0.43 |
| 129 | 17.85 | F 78% | 0.43 | 0.36 | 1.07 | 0.62 |
| 130 | 18.10 | F 78% | 0.33 | 0.28 | 0.51 | 0.38 |
| 131 | 18.29 | F 77% | 0.32 | 0.32 | 0.33 | 0.32 |
| 132 | 18.35 | F 77% | 0.32 | 0.31 | 0.34 | 0.32 |
| 133 | 18.50 | F 79% | 0.29 | 0.29 | 0.27 | 0.28 |
| 134 | 18.58 | F 81% | 0.34 | 0.38 | 0.25 | 0.32 |
| 135 | 18.58 | F 76% | 0.34 | 0.38 | 0.25 | 0.32 |
| 136 | 18.95 | F 80% | 0.21 | 0.13 | 0.58 | 0.31 |
| 137 | 19.11 | F 77% | 0.22 | 0.23 | 0.38 | 0.28 |
| 138 | 19.28 | F 85% | 0.21 | 0.24 | 0.54 | 0.33 |
| 139 | 19.34 | F 74% | 0.26 | 0.32 | 0.05 | 0.21 |
| 140 | 19.49 | F 93% | 0.25 | 0.24 | 0.49 | 0.33 |
| 141 | 19.51 | F 81% | 0.18 | 0.24 | 0.47 | 0.30 |
| 142 | 19.80 | F 88% | 0.22 | 0.26 | −0.01 | 0.15 |
| 143 | 19.85 | F 92% | 0.13 | 0.22 | 0.27 | 0.20 |
| 144 | 19.86 | F 89% | 0.09 | 0.19 | 0.26 | 0.18 |
| 145 | 19.96 | F 80% | 0.22 | 0.36 | 0.15 | 0.24 |
| 146 | 20.02 | F 86% | 0.27 | 0.43 | 0.17 | 0.29 |
| 147 | 20.34 | F 77% | 0.29 | 0.45 | 0.30 | 0.35 |
| 148 | 20.45 | F 75% | 0.24 | 0.34 | 0.20 | 0.26 |
| 149 | 21.19 | F 85% | 0.27 | 0.39 | 0.79 | 0.49 |
| 150 | 21.31 | F 82% | 0.27 | 0.37 | 0.84 | 0.49 |

Over the whole mesh, with the branches numbered by frequency at each wave vector:

| Branch | Range (THz) | Mean γ | Its standard deviation | Heat capacity at 300 K (k) | Mostly |
| --- | --- | --- | --- | --- | --- |
| 1 | 0.15 to 0.97 | 2.21 | 2.15 | 0.999 | F 50% |
| 2 | 0.21 to 1.08 | 2.04 | 1.46 | 0.998 | F 54% |
| 3 | 0.48 to 1.22 | 2.04 | 1.16 | 0.998 | F 54% |
| 4 | 0.67 to 1.45 | 2.26 | 1.21 | 0.997 | F 54% |
| 5 | 1.23 to 1.49 | 2.48 | 1.28 | 0.996 | F 53% |
| 6 | 1.28 to 1.53 | 2.03 | 1.14 | 0.996 | F 58% |
| 7 | 1.40 to 1.65 | 1.87 | 0.87 | 0.995 | F 60% |
| 8 | 1.52 to 1.70 | 2.00 | 0.93 | 0.994 | F 62% |
| 9 | 1.61 to 1.77 | 1.93 | 0.65 | 0.994 | F 64% |
| 10 | 1.72 to 1.84 | 2.22 | 0.68 | 0.993 | F 62% |
| 11 | 1.77 to 1.91 | 2.23 | 0.69 | 0.993 | F 64% |
| 12 | 1.85 to 2.02 | 1.97 | 0.78 | 0.992 | F 64% |
| 13 | 1.91 to 2.08 | 1.97 | 0.66 | 0.992 | F 61% |
| 14 | 1.99 to 2.18 | 2.00 | 0.52 | 0.991 | F 61% |
| 15 | 2.02 to 2.24 | 1.95 | 0.61 | 0.991 | F 61% |
| 16 | 2.10 to 2.27 | 1.83 | 0.49 | 0.990 | F 62% |
| 17 | 2.17 to 2.32 | 1.84 | 0.58 | 0.989 | F 62% |
| 18 | 2.24 to 2.42 | 1.86 | 0.48 | 0.989 | F 64% |
| 19 | 2.33 to 2.49 | 1.83 | 0.48 | 0.988 | F 60% |
| 20 | 2.39 to 2.57 | 1.70 | 0.48 | 0.987 | F 61% |
| 21 | 2.46 to 2.59 | 1.59 | 0.47 | 0.987 | F 62% |
| 22 | 2.49 to 2.65 | 1.62 | 0.45 | 0.986 | F 62% |
| 23 | 2.59 to 2.71 | 1.65 | 0.41 | 0.985 | F 62% |
| 24 | 2.64 to 2.78 | 1.48 | 0.42 | 0.985 | F 65% |
| 25 | 2.71 to 2.88 | 1.41 | 0.41 | 0.984 | F 66% |
| 26 | 2.77 to 2.92 | 1.46 | 0.32 | 0.983 | F 67% |
| 27 | 2.82 to 2.97 | 1.59 | 0.36 | 0.982 | F 65% |
| 28 | 2.88 to 3.02 | 1.81 | 0.43 | 0.982 | F 66% |
| 29 | 2.97 to 3.13 | 1.72 | 0.29 | 0.980 | F 66% |
| 30 | 3.08 to 3.22 | 1.76 | 0.26 | 0.979 | F 64% |
| 31 | 3.17 to 3.31 | 1.80 | 0.34 | 0.978 | F 67% |
| 32 | 3.25 to 3.39 | 1.84 | 0.30 | 0.977 | F 66% |
| 33 | 3.27 to 3.45 | 1.85 | 0.28 | 0.976 | F 67% |
| 34 | 3.36 to 3.55 | 1.88 | 0.26 | 0.975 | F 64% |
| 35 | 3.46 to 3.63 | 1.76 | 0.25 | 0.974 | F 67% |
| 36 | 3.57 to 3.74 | 1.87 | 0.25 | 0.972 | F 66% |
| 37 | 3.62 to 3.79 | 1.97 | 0.22 | 0.971 | F 62% |
| 38 | 3.68 to 3.88 | 1.81 | 0.26 | 0.970 | F 63% |
| 39 | 3.82 to 4.01 | 1.84 | 0.31 | 0.968 | F 59% |
| 40 | 3.90 to 4.08 | 2.47 | 0.37 | 0.967 | F 55% |
| 41 | 4.02 to 4.20 | 2.60 | 0.32 | 0.965 | F 55% |
| 42 | 4.15 to 4.33 | 2.30 | 0.22 | 0.963 | F 71% |
| 43 | 4.33 to 4.48 | 2.63 | 0.19 | 0.959 | K 56% |
| 44 | 4.46 to 4.66 | 2.43 | 0.23 | 0.957 | K 62% |
| 45 | 4.58 to 4.85 | 1.98 | 0.19 | 0.954 | K 53% |
| 46 | 4.78 to 4.95 | 1.79 | 0.11 | 0.951 | K 54% |
| 47 | 5.20 to 5.43 | 1.48 | 0.06 | 0.942 | Ca 36% |
| 48 | 5.34 to 5.49 | 1.39 | 0.14 | 0.940 | Ca 35% |
| 49 | 5.56 to 5.67 | 0.86 | 0.18 | 0.935 | Ca 51% |
| 50 | 5.65 to 5.76 | 0.98 | 0.16 | 0.933 | F 42% |
| 51 | 5.71 to 5.84 | 0.99 | 0.14 | 0.932 | F 48% |
| 52 | 5.81 to 5.93 | 0.77 | 0.13 | 0.930 | F 49% |
| 53 | 5.84 to 6.00 | 0.74 | 0.09 | 0.928 | F 51% |
| 54 | 5.96 to 6.13 | 0.72 | 0.08 | 0.925 | F 52% |
| 55 | 6.06 to 6.24 | 0.72 | 0.10 | 0.923 | F 57% |
| 56 | 6.10 to 6.27 | 0.75 | 0.11 | 0.921 | F 63% |
| 57 | 6.23 to 6.37 | 0.58 | 0.10 | 0.919 | F 77% |
| 58 | 6.29 to 6.44 | 0.64 | 0.14 | 0.918 | F 78% |
| 59 | 6.43 to 6.51 | 0.70 | 0.11 | 0.915 | F 79% |
| 60 | 6.48 to 6.57 | 0.62 | 0.10 | 0.914 | F 82% |
| 61 | 6.56 to 6.64 | 0.65 | 0.09 | 0.912 | F 83% |
| 62 | 6.59 to 6.71 | 0.71 | 0.10 | 0.911 | F 80% |
| 63 | 6.63 to 6.76 | 0.71 | 0.09 | 0.910 | F 80% |
| 64 | 6.70 to 6.81 | 0.73 | 0.07 | 0.908 | F 75% |
| 65 | 6.79 to 6.91 | 0.72 | 0.07 | 0.906 | F 85% |
| 66 | 6.86 to 6.95 | 0.73 | 0.08 | 0.904 | F 86% |
| 67 | 6.92 to 7.02 | 0.72 | 0.10 | 0.903 | F 82% |
| 68 | 6.96 to 7.06 | 0.70 | 0.07 | 0.902 | F 83% |
| 69 | 7.01 to 7.10 | 0.67 | 0.07 | 0.900 | F 82% |
| 70 | 7.09 to 7.19 | 0.79 | 0.07 | 0.898 | F 76% |
| 71 | 7.14 to 7.26 | 0.80 | 0.08 | 0.896 | F 76% |
| 72 | 7.21 to 7.35 | 0.78 | 0.08 | 0.894 | F 78% |
| 73 | 7.29 to 7.44 | 0.72 | 0.10 | 0.892 | F 66% |
| 74 | 7.37 to 7.59 | 0.66 | 0.07 | 0.889 | F 64% |
| 75 | 7.70 to 7.92 | 1.13 | 0.04 | 0.879 | F 51% |
| 76 | 7.88 to 8.04 | 1.01 | 0.09 | 0.876 | F 62% |
| 77 | 7.95 to 8.29 | 0.89 | 0.10 | 0.872 | Ca 48% |
| 78 | 8.05 to 8.55 | 0.76 | 0.04 | 0.867 | Ca 49% |
| 79 | 9.25 to 9.30 | 0.21 | 0.02 | 0.835 | F 94% |
| 80 | 9.30 to 9.38 | 0.23 | 0.02 | 0.833 | F 92% |
| 81 | 9.39 to 9.48 | 0.20 | 0.01 | 0.830 | F 93% |
| 82 | 9.46 to 9.57 | 0.18 | 0.02 | 0.827 | F 93% |
| 83 | 9.56 to 9.63 | 0.23 | 0.03 | 0.825 | F 91% |
| 84 | 9.63 to 9.72 | 0.26 | 0.05 | 0.822 | F 91% |
| 85 | 9.69 to 9.77 | 0.24 | 0.04 | 0.820 | F 89% |
| 86 | 9.72 to 9.82 | 0.23 | 0.04 | 0.819 | F 86% |
| 87 | 9.80 to 9.86 | 0.23 | 0.04 | 0.817 | F 86% |
| 88 | 9.83 to 9.90 | 0.25 | 0.03 | 0.816 | F 88% |
| 89 | 9.88 to 9.98 | 0.28 | 0.03 | 0.814 | F 88% |
| 90 | 9.92 to 10.01 | 0.31 | 0.04 | 0.812 | F 89% |
| 91 | 10.00 to 10.06 | 0.35 | 0.05 | 0.810 | F 88% |
| 92 | 10.04 to 10.13 | 0.33 | 0.05 | 0.809 | F 87% |
| 93 | 10.08 to 10.23 | 0.33 | 0.03 | 0.807 | F 88% |
| 94 | 10.16 to 10.29 | 0.44 | 0.04 | 0.804 | F 87% |
| 95 | 10.22 to 10.36 | 0.36 | 0.06 | 0.800 | F 89% |
| 96 | 10.35 to 10.50 | 0.37 | 0.06 | 0.798 | F 83% |
| 97 | 10.46 to 10.56 | 0.26 | 0.05 | 0.794 | F 72% |
| 98 | 10.55 to 10.67 | 0.21 | 0.02 | 0.791 | F 69% |
| 99 | 10.62 to 10.78 | 0.24 | 0.03 | 0.788 | F 68% |
| 100 | 10.73 to 10.88 | 0.27 | 0.03 | 0.784 | F 68% |
| 101 | 10.80 to 10.93 | 0.29 | 0.04 | 0.782 | F 68% |
| 102 | 10.90 to 11.03 | 0.28 | 0.05 | 0.778 | F 70% |
| 103 | 10.97 to 11.15 | 0.23 | 0.04 | 0.775 | F 69% |
| 104 | 11.06 to 11.30 | 0.25 | 0.04 | 0.771 | F 69% |
| 105 | 11.18 to 11.38 | 0.31 | 0.04 | 0.766 | F 68% |
| 106 | 11.26 to 11.50 | 0.27 | 0.04 | 0.763 | F 70% |
| 107 | 11.42 to 11.58 | 0.32 | 0.05 | 0.759 | F 69% |
| 108 | 11.52 to 11.72 | 0.33 | 0.06 | 0.755 | F 69% |
| 109 | 11.62 to 11.83 | 0.29 | 0.06 | 0.751 | F 67% |
| 110 | 11.76 to 11.93 | 0.30 | 0.07 | 0.747 | F 69% |
| 111 | 11.89 to 12.03 | 0.26 | 0.05 | 0.744 | F 75% |
| 112 | 12.10 to 12.34 | 0.55 | 0.02 | 0.735 | F 73% |
| 113 | 12.51 to 12.71 | 0.85 | 0.02 | 0.721 | F 83% |
| 114 | 12.62 to 12.94 | 0.79 | 0.03 | 0.713 | F 82% |
| 115 | 14.34 to 14.47 | 0.32 | 0.03 | 0.654 | F 98% |
| 116 | 14.45 to 14.62 | 0.37 | 0.05 | 0.650 | F 99% |
| 117 | 14.51 to 14.65 | 0.38 | 0.03 | 0.647 | F 99% |
| 118 | 14.61 to 14.72 | 0.58 | 0.07 | 0.645 | F 99% |
| 119 | 14.82 to 14.96 | 0.41 | 0.03 | 0.636 | F 99% |
| 120 | 14.94 to 15.07 | 0.36 | 0.03 | 0.632 | F 99% |
| 121 | 15.10 to 15.33 | 0.50 | 0.03 | 0.624 | F 98% |
| 122 | 15.31 to 15.48 | 0.46 | 0.01 | 0.618 | F 98% |
| 123 | 15.55 to 15.72 | 0.42 | 0.07 | 0.609 | F 98% |
| 124 | 15.66 to 15.81 | 0.39 | 0.06 | 0.605 | F 97% |
| 125 | 15.76 to 16.01 | 0.42 | 0.06 | 0.599 | F 98% |
| 126 | 16.00 to 16.22 | 0.35 | 0.04 | 0.592 | F 98% |
| 127 | 17.25 to 17.53 | 0.22 | 0.02 | 0.546 | F 80% |
| 128 | 17.59 to 17.81 | 0.44 | 0.04 | 0.534 | F 77% |
| 129 | 17.75 to 17.92 | 0.52 | 0.05 | 0.529 | F 78% |
| 130 | 17.85 to 18.16 | 0.39 | 0.03 | 0.523 | F 78% |
| 131 | 18.29 to 18.48 | 0.34 | 0.01 | 0.509 | F 77% |
| 132 | 18.37 to 18.56 | 0.34 | 0.02 | 0.507 | F 77% |
| 133 | 18.48 to 18.62 | 0.29 | 0.02 | 0.504 | F 78% |
| 134 | 18.57 to 18.72 | 0.31 | 0.03 | 0.501 | F 79% |
| 135 | 18.62 to 18.91 | 0.33 | 0.03 | 0.495 | F 78% |
| 136 | 18.82 to 19.12 | 0.30 | 0.02 | 0.488 | F 79% |
| 137 | 19.12 to 19.30 | 0.30 | 0.02 | 0.480 | F 78% |
| 138 | 19.26 to 19.38 | 0.28 | 0.03 | 0.476 | F 79% |
| 139 | 19.33 to 19.47 | 0.32 | 0.02 | 0.473 | F 88% |
| 140 | 19.46 to 19.59 | 0.30 | 0.02 | 0.471 | F 86% |
| 141 | 19.52 to 19.75 | 0.24 | 0.04 | 0.465 | F 86% |
| 142 | 19.72 to 19.84 | 0.18 | 0.02 | 0.462 | F 89% |
| 143 | 19.78 to 19.92 | 0.21 | 0.02 | 0.459 | F 90% |
| 144 | 19.87 to 19.99 | 0.20 | 0.02 | 0.457 | F 88% |
| 145 | 19.92 to 20.16 | 0.25 | 0.03 | 0.452 | F 83% |
| 146 | 20.01 to 20.39 | 0.28 | 0.02 | 0.447 | F 80% |
| 147 | 20.22 to 20.66 | 0.31 | 0.02 | 0.437 | F 75% |
| 148 | 20.46 to 20.97 | 0.29 | 0.04 | 0.431 | F 75% |
| 149 | 21.12 to 21.37 | 0.48 | 0.01 | 0.413 | F 83% |
| 150 | 21.31 to 21.74 | 0.49 | 0.01 | 0.406 | F 80% |

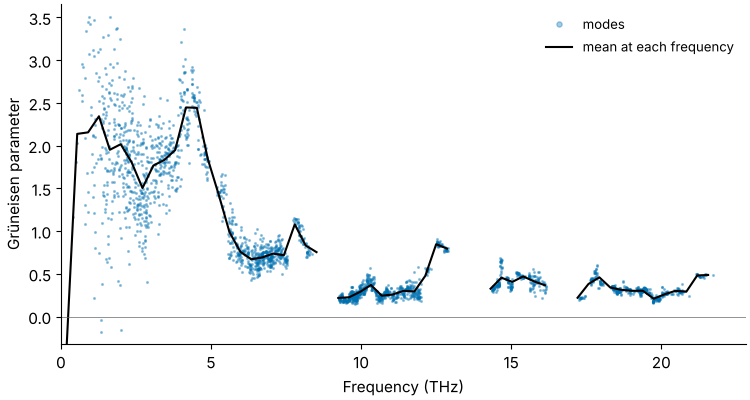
The volume Grüneisen parameters of 2,500 modes of S55 picked at random from the mesh, of which 19 lie outside the plot. A positive one softens as the crystal swells. Modes with a negative one hold 0.3% of the heat capacity at 300 K.

#### Expansion to first order

Warming at a fixed cell builds up a thermal pressure, positive in compression, whose slope with temperature is Σ c·γᵢ/V over the modes, where c is a mode's heat capacity. Letting the cell yield turns that into α = S·Σ c·γ/V. At 300 K, Cv = 2.4332 k per atom and V = 14.097 Å³ per atom, so Cv/V = 2.3831 MPa/K.

| Direction | γ, weighted by heat capacity | Thermal pressure's slope (MPa/K) | α (10⁻⁶/K) |
| --- | --- | --- | --- |
| xx | 0.997 | 2.375 | 46.32 |
| yy | 1.013 | 2.414 | 26.85 |
| zz | 1.113 | 2.653 | 14.70 |
| yz | 0.150 | 0.358 | 5.87 |
| xz | −0.124 | −0.297 | 4.71 |
| xy | 0.002 | 0.005 | −63.01 |

The first three add up to a volume coefficient of 87.9×10⁻⁶/K, and the shears are engineering strains. The tensor's principal values are 2.5, 15.9, 69.6×10⁻⁶/K. Zero-point motion alone swells the static cell by 1.15% in volume. The heat capacity at constant pressure adds T·V·α·C·α, which is 0.0656 k per atom at 300 K.

| T (K) | γ = αBV/Cv | α along a (10⁻⁶/K) | along b | along c | α volume | Volume over the static one (%) | Cp (J/(K mol of atoms)) |
| --- | --- | --- | --- | --- | --- | --- | --- |
| 30 | 1.984 | 14.17 | 15.89 | −2.42 | 21.58 | 1.176 | 2.460 |
| 40 | 1.934 | 20.71 | 22.65 | −2.36 | 31.95 | 1.203 | 3.739 |
| 50 | 1.857 | 25.70 | 27.76 | −1.82 | 40.50 | 1.239 | 4.943 |
| 75 | 1.635 | 33.42 | 35.67 | 0.14 | 55.43 | 1.361 | 7.707 |
| 100 | 1.451 | 37.71 | 40.05 | 1.92 | 64.74 | 1.512 | 10.172 |
| 125 | 1.317 | 40.44 | 42.84 | 3.30 | 71.05 | 1.682 | 12.330 |
| 150 | 1.220 | 42.35 | 44.79 | 4.38 | 75.60 | 1.866 | 14.191 |
| 200 | 1.096 | 44.80 | 47.29 | 5.91 | 81.67 | 2.260 | 17.134 |
| 250 | 1.025 | 46.25 | 48.76 | 6.93 | 85.42 | 2.679 | 19.250 |
| 300 | 0.981 | 47.16 | 49.69 | 7.63 | 87.87 | 3.112 | 20.776 |
| 350 | 0.952 | 47.77 | 50.30 | 8.12 | 89.54 | 3.556 | 21.899 |
| 400 | 0.932 | 48.19 | 50.73 | 8.48 | 90.71 | 4.007 | 22.746 |
| 450 | 0.918 | 48.49 | 51.03 | 8.75 | 91.57 | 4.463 | 23.404 |

Under 30 K the mesh is too coarse for the few modes that count. By 500 K the strain from warming has passed 1.7% in the mean or 3% in one direction, and a theory of first order gives no value.

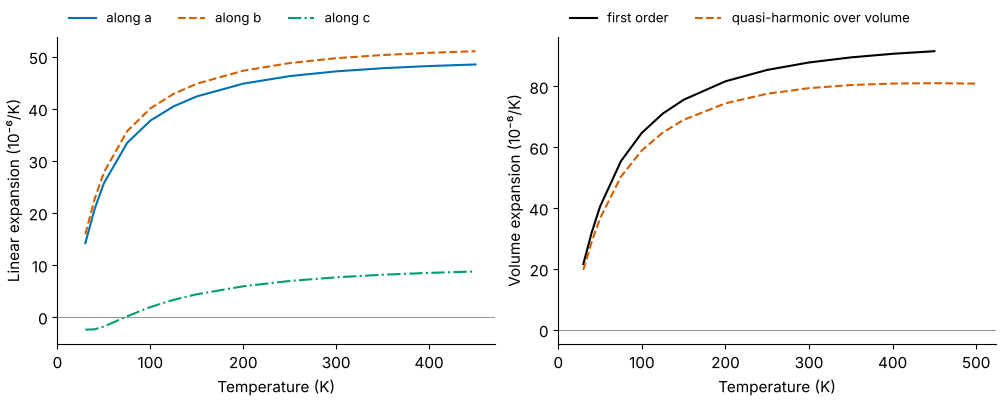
The coefficients of thermal expansion of S55, along the conventional cell's axes to first order (left) and of its volume (right). The first-order curves end before the strain from warming passes 1.7% in the mean or 3% in one direction. The quasi-harmonic curve ends where its least free energy leaves the volumes in the fit, or at 1,000 K.

#### The quasi-harmonic approximation over volume

At each of these volumes the cell's shape and the atoms were relaxed in the static potential, and the phonons were calculated again. Energies are in meV per atom, the static one being measured from the static minimum.

| Change (%) | Volume (Å³/atom) | Static energy | Static pressure (GPa) | Lowest mode (THz) | Mean (THz) | Phonons' free energy at 0 K | 300 K | 600 K | 900 K | In the fit |
| --- | --- | --- | --- | --- | --- | --- | --- | --- | --- | --- |
| −3.5 | 13.604 | 1.58 | 1.082 | 0.23 | 9.284 | 57.59 | 20.36 | −80.86 | −219.72 | yes |
| −2.0 | 13.815 | 0.49 | 0.575 | 0.20 | 9.209 | 57.13 | 19.20 | −83.04 | −222.94 | yes |
| −1.0 | 13.956 | 0.12 | 0.276 | 0.18 | 9.163 | 56.84 | 18.47 | −84.41 | −224.96 | yes |
| 0.0 | 14.097 | 0.00 | 0.000 | 0.16 | 9.119 | 56.57 | 17.76 | −85.74 | −226.93 | yes |
| 1.0 | 14.238 | 0.11 | −0.258 | 0.14 | 9.076 | 56.30 | 17.02 | −87.13 | −228.99 | yes |
| 2.0 | 14.379 | 0.45 | −0.507 | 0.14 | 9.036 | 56.05 | 16.38 | −88.32 | −230.75 | yes |
| 3.5 | 14.590 | 1.36 | −0.863 | 0.13 | 8.978 | 55.70 | 15.49 | −89.97 | −233.20 | yes |
| 5.0 | 14.802 | 2.73 | −1.194 | 0.12 | 8.920 | 55.34 | 14.41 | −92.01 | −236.21 | yes |
| 7.0 | 15.084 | 5.16 | −1.544 | 0.29i | 8.854 | 54.93 | 13.12 | −94.36 | −239.61 | no |
| 9.5 | 15.436 | 8.94 | −1.895 | 0.13 | 8.805 | 54.62 | 12.90 | −94.76 | −240.25 | no |

Modes that are imaginary or under 0.1 THz are left out of the sums, and take their entropy with them. So the fit uses the longest run of volumes round the static one in which a real lowest mode keeps a third of its frequency, the share that is left out changes by under 0.05%, the cell relaxed, and the results lie on smooth curves.

The static energy is fitted by a third-order Birch–Murnaghan curve, which gives the calculated pressures within 0.03 GPa, and the phonons' free energy by a parabola, which misses it at 300 K by at most 0.091 meV per atom. Their sum F is least at the equilibrium volume. There B = V·∂²F/∂V², α = (∂s/∂V)/B with s the entropy, and Cp = Cv + T·V·B·α².

| T (K) | Volume (Å³/atom) | B (GPa) | α volume (10⁻⁶/K) | The same to first order | Cp (J/(K mol of atoms)) |
| --- | --- | --- | --- | --- | --- |
| 0 | 14.2554 | 27.1 | 0.0 | 0.0 | 0.000 |
| 50 | 14.2665 | 27.0 | 36.6 | 40.5 | 5.035 |
| 75 | 14.2824 | 26.9 | 50.3 | 55.4 | 7.793 |
| 100 | 14.3018 | 26.8 | 59.0 | 64.7 | 10.247 |
| 125 | 14.3243 | 26.7 | 64.8 | 71.0 | 12.394 |
| 150 | 14.3483 | 26.6 | 69.0 | 75.6 | 14.244 |
| 200 | 14.3998 | 26.4 | 74.4 | 81.7 | 17.161 |
| 250 | 14.4549 | 26.3 | 77.6 | 85.4 | 19.246 |
| 300 | 14.5118 | 26.1 | 79.4 | 87.9 | 20.739 |
| 350 | 14.5699 | 26.0 | 80.4 | 89.5 | 21.824 |
| 400 | 14.6290 | 25.9 | 80.9 | 90.7 | 22.631 |
| 450 | 14.6883 | 25.7 | 81.1 | 91.6 | 23.247 |
| 500 | 14.7479 | 25.7 | 80.9 | none | 23.727 |

By 600 K the least free energy has left the volumes in the fit, and no value is given.

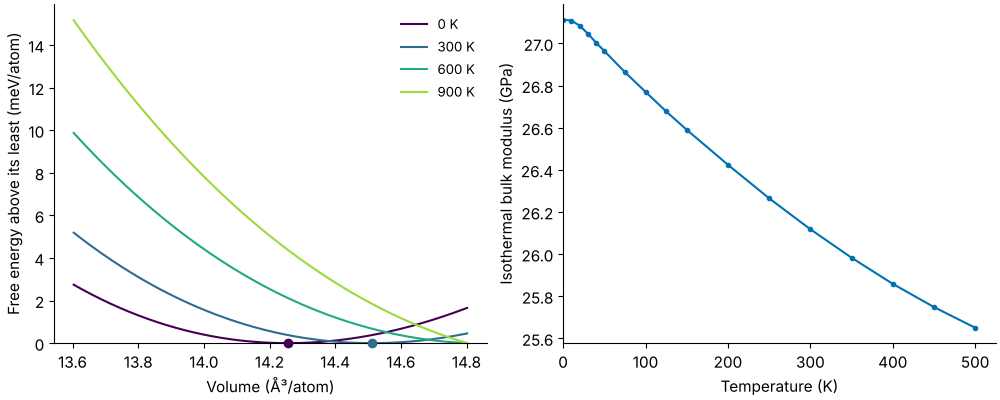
The fitted quasi-harmonic free energy of S55 against volume, each curve measured from its own lowest value, with a dot on each minimum that lies inside the range (left). The bulk modulus is the curvature at the minimum (right).

#### Error bars

The first-order calculation was repeated with a supercell of 1200 atoms, a mesh of 6×6×6 and strains of ±1.0%. Its lowest mode is 0.26i THz. At 300 K the two runs give the following.

| Run | α along a (10⁻⁶/K) | along b | along c | α volume | γ = αBV/Cv | Static B (GPa) | Cp (J/(K mol of atoms)) | Entropy (J/(K mol of atoms)) |
| --- | --- | --- | --- | --- | --- | --- | --- | --- |
| Main | 47.16 | 49.69 | 7.63 | 87.87 | 0.98 | 26.59 | 20.78 | 24.93 |
| Repeated | 45.58 | 41.60 | 12.73 | 83.10 | 0.93 | 26.66 | 20.71 | 24.93 |

The fit over volume was repeated without an outer volume.

| Fit | B (GPa) | α volume (10⁻⁶/K) |
| --- | --- | --- |
| All volumes | 26.12 | 79.42 |
| Without the smallest | 25.97 | 80.23 |
| Without the largest | 27.11 | 71.52 |

| Value | Source | Arithmetic | Change |
| --- | --- | --- | --- |
| Volume expansion, first order (10⁻⁶/K) | supercell, mesh and strain | 83.10 − 87.87 | −4.77 |
| Volume expansion, first order (10⁻⁶/K) | the two theories | 79.42 − 87.87 | −8.45 |
| Volume expansion, quasi-harmonic over volume (10⁻⁶/K) | the two theories | 87.87 − 79.42 | 8.45 |
| Volume expansion, quasi-harmonic over volume (10⁻⁶/K) | the fit's range | 71.52 − 79.42 | −7.90 |
| Grüneisen parameter, αBV/Cv | supercell, mesh and strain | 0.93 − 0.98 | −0.05 |
| Grüneisen parameter, αBV/Cv | the two theories | −8.45 × 0.0112, which is BV/Cv in 10⁶ K | −0.09 |
| Cp (J/(K mol of atoms)) | supercell, mesh and strain | 20.71 − 20.78 | −0.07 |
| Cp (J/(K mol of atoms)) | the expansion's bar | 2 × 9.70/87.87 × 0.55, which is Cp − Cv | 0.12 |
| Vibrational entropy (J/(K mol of atoms)) | supercell, mesh and strain | 24.93 − 24.93 | 0.00 |
| Static bulk modulus (GPa) | supercell, mesh and strain | 26.66 − 26.59 | 0.07 |
| Bulk modulus, quasi-harmonic over volume (GPa) | the fit's range | 27.11 − 26.12 | 0.99 |

A value's bar is the root of the sum of the squares of its changes, and at least one in the last place that is printed.

### The polymorph's values

| At 300 K | Value | Error bar | The bar covers |
| --- | --- | --- | --- |
| Volume expansion, first order (10⁻⁶/K) | 87.9 | ±9.7 | supercell, mesh and strain; the two theories |
| Volume expansion, quasi-harmonic over volume (10⁻⁶/K) | 79.4 | ±11.6 | the two theories; the fit's range |
| Grüneisen parameter, αBV/Cv | 0.98 | ±0.10 | supercell, mesh and strain; the two theories |
| Cp (J/(K mol of atoms)) | 20.78 | ±0.14 | supercell, mesh and strain; the expansion's bar |
| Vibrational entropy (J/(K mol of atoms)) | 24.93 | ±0.01 | supercell, mesh and strain |
| Static bulk modulus (GPa) | 26.6 | ±0.1 | supercell, mesh and strain |
| Bulk modulus, quasi-harmonic over volume (GPa) | 26.1 | ±1.0 | the fit's range |
| Cp (J/(g K)) | 0.723 | ±0.005 | supercell, mesh and strain; the expansion's bar |
| Debye temperature of the hot limit, from the mean square frequency (K) | 673 | not calculated | nothing |

The linear expansion of S55 at 300 K, to first order and in 10⁻⁶/K, is:

| Run | Along a | Along b | Along c | Least principal value | Middle | Greatest |
| --- | --- | --- | --- | --- | --- | --- |
| Main | 47.2 | 49.7 | 7.6 | 2.5 | 15.9 | 69.6 |
| Repeated with other settings | 45.6 | 41.6 | 12.7 | 6.0 | 15.5 | 61.6 |

As a test, six supercells were drawn from the harmonic phonons' own distribution of displacements, with zero-point motion. This is the rms force that the harmonic constants miss in them, as a share of the whole, at the first of 100, 300 and 600 K where it passes 40%. The test's supercell is smaller than the phonons', and has harmonic constants of its own. A large share need not shift an element's mean frequency much.

| T (K) | All atoms of S55 | F | K | Ca | Ge |
| --- | --- | --- | --- | --- | --- |
| 300 | 39% | 42% | 71% | 43% | 26% |
| 600 | 55% | 57% | 81% | 62% | 36% |

No bar covers anharmonicity beyond the quasi-harmonic level or the functional's error. In S55 55% of the rms force at 600 K isn't harmonic, so its values at that temperature and above are rough. For K in S55 71% of the rms force isn't harmonic at 300 K, so that element's motion is rough from there. No separate long-range electric term is added to the phonons, so the splitting of longitudinal from transverse optical modes is missing at Γ and rough near it. Values above room temperature assume that the phase survives.

Relaxed in the learned potential, S55 has the same structure as S49, with no atom over 0.01 Å from its counterpart. So these values are that one structure's, and can't tell those polymorphs apart.

The route over volume fits a parabola to the phonons' free energy and entropy. On the same volumes, other polynomials give:

| T (K) | Fit | Volume expansion (10⁻⁶/K) | Bulk modulus (GPa) |
| --- | --- | --- | --- |
| 300 | Parabola, as above | 79.4 | 26.1 |
| 300 | Cubic | 87.5 | 23.8 |
| 300 | Quartic | 84.7 | 22.9 |
| 400 | Parabola, as above | 80.9 | 25.9 |
| 400 | Cubic | 102.0 | 21.3 |
| 400 | Quartic | 263.5 | 8.5 |

So these quasi-harmonic values hang on the fit's order, which no bar covers. The higher orders also follow the noise more, so they don't replace the parabola's.

## Thermal conductivity of the lattice of polymorph S55

The phonons here are calculated in the learned interatomic potential that was used for the structure search.

Phonons carry heat in two ways. Each mode travels as a particle until it is scattered, which gives κ = Σ c·v·v·τ/V from its heat capacity c, group velocity v and lifetime τ. Where branches lie closer together than their widths, heat also passes between them like a wave. That second part, the coherence, comes from the terms of the Green–Kubo formula that join two different branches at one wave vector, each weighted by a Lorentzian of their difference in frequency with the sum of their widths. It is negligible in simple crystals, but its share grows with temperature, and it can dominate in large or soft cells. Both need the modes' widths, and so the cubic part of the energy.

### Polymorph S55

The structure (50 atoms in the primitive cell) is at rest in the potential, and its harmonic constants come from a supercell of 3050 atoms.

#### How anharmonic it is

Six supercells were drawn at each temperature from the harmonic phonons' own distribution of displacements, with zero-point motion and without modes under 0.3 THz. The measure is the rms of the force that the harmonic constants miss, over the rms of the whole force. The test's supercell is smaller than the phonons', and has harmonic constants of its own. Perturbation theory is taken here to be rough where that passes 0.4.

| T (K) | All atoms | F | K | Ca | Ge |
| --- | --- | --- | --- | --- | --- |
| 100 | 0.202 | 0.199 | 0.325 | 0.251 | 0.196 |
| 300 | 0.389 | 0.421 | 0.708 | 0.428 | 0.262 |
| 600 | 0.547 | 0.571 | 0.814 | 0.616 | 0.356 |

#### Third-order force constants

Each atom of the primitive cell was moved by ±0.03 Å along each axis, together with each atom within 5.46 Å of it, in a supercell of 200 atoms. That took 90,288 supercells. From the force F on a third atom, Φ = −[F(+,+) − F(+,−) − F(−,+) + F(−,−)]/(4h²), where h is the step. The constants were kept for the 59,654 ordered sets of three atoms, the first in the primitive cell, that all lie within that range of one another. They should not depend on the order of the three, and averaging over the orders changed them by 0.52%. They should also sum to zero over any one atom, since moving the whole crystal costs nothing. The cut-off breaks that rule slightly, and restoring it changed them by 0.46%.

#### Widths

A mode decays into two others, or merges with one, at a rate given by the golden rule, and its width is that rate over 2π. The sum runs over a mesh of 100 wave vectors, of which 51 are distinct, with tetrahedra for the conservation of energy. Natural isotopes add a width that doesn't depend on temperature. Widths here are full widths in THz, and a lifetime is τ = 1/(2π × width). These are the optical modes at Γ. The rule fails for a mode that is wider than its frequency, and overstates the isotopes' width in a flat branch. No separate long-range electric term is added to the phonons, so the splitting of longitudinal from transverse optical modes is missing at Γ and rough near it.

| Mode | THz | Width at 100 K | 300 K | 600 K | From isotopes | Lifetime at 300 K (ps) |
| --- | --- | --- | --- | --- | --- | --- |
| 4 | 0.66 | 0.2326 | overdamped | overdamped | 0.0000 | overdamped |
| 5 | 1.19 | 0.0937 | 0.3053 | 0.6168 | 0.0000 | 0.521 |
| 6 | 1.25 | 0.1364 | 0.4392 | 0.8854 | 0.0001 | 0.362 |
| 7 | 1.42 | 0.1928 | 0.6147 | 1.2378 | 0.0001 | 0.259 |
| 8 | 1.62 | 0.0870 | 0.2833 | 0.5721 | 0.0001 | 0.562 |
| 9 | 1.69 | 0.1042 | 0.3433 | 0.6944 | 0.0001 | 0.463 |
| 10 | 1.79 | 0.2072 | 0.6472 | 1.3006 | 0.0001 | 0.246 |
| 11 | 1.80 | 0.1040 | 0.3356 | 0.6771 | 0.0001 | 0.474 |
| 12 | 2.01 | 0.1511 | 0.4747 | 0.9548 | 0.0000 | 0.335 |
| 13 | 2.06 | 0.1260 | 0.4041 | 0.8150 | 0.0002 | 0.394 |
| 14 | 2.18 | 0.1042 | 0.3274 | 0.6591 | 0.0001 | 0.486 |
| 15 | 2.21 | 0.1791 | 0.5678 | 1.1429 | 0.0004 | 0.280 |
| 16 | 2.24 | 0.1353 | 0.4274 | 0.8608 | 0.0002 | 0.372 |
| 17 | 2.31 | 0.0534 | 0.1730 | 0.3497 | 0.0002 | 0.918 |
| 18 | 2.35 | 0.1142 | 0.3580 | 0.7206 | 0.0001 | 0.444 |
| 19 | 2.47 | 0.1408 | 0.4505 | 0.9085 | 0.0002 | 0.353 |
| 20 | 2.54 | 0.2226 | 0.6904 | 1.3879 | 0.0003 | 0.230 |
| 21 | 2.61 | 0.1329 | 0.4084 | 0.8205 | 0.0003 | 0.389 |
| 22 | 2.64 | 0.1354 | 0.4210 | 0.8465 | 0.0004 | 0.378 |
| 23 | 2.66 | 0.1342 | 0.4194 | 0.8438 | 0.0004 | 0.379 |
| 24 | 2.67 | 0.1811 | 0.5588 | 1.1234 | 0.0002 | 0.285 |
| 25 | 2.86 | 0.1071 | 0.3345 | 0.6736 | 0.0003 | 0.475 |
| 26 | 2.91 | 0.1488 | 0.4558 | 0.9159 | 0.0005 | 0.349 |
| 27 | 2.99 | 0.1887 | 0.5991 | 1.2088 | 0.0002 | 0.266 |
| 28 | 3.04 | 0.1436 | 0.4752 | 0.9660 | 0.0002 | 0.335 |
| 29 | 3.07 | 0.1588 | 0.4989 | 1.0053 | 0.0006 | 0.319 |
| 30 | 3.09 | 0.1119 | 0.3736 | 0.7610 | 0.0001 | 0.426 |
| 31 | 3.16 | 0.1176 | 0.3760 | 0.7614 | 0.0003 | 0.423 |
| 32 | 3.26 | 0.1417 | 0.4512 | 0.9118 | 0.0003 | 0.353 |
| 33 | 3.27 | 0.2026 | 0.6347 | 1.2783 | 0.0003 | 0.251 |
| 34 | 3.48 | 0.2140 | 0.6722 | 1.3560 | 0.0006 | 0.237 |
| 35 | 3.56 | 0.1061 | 0.3482 | 0.7087 | 0.0005 | 0.456 |
| 36 | 3.63 | 0.1303 | 0.4155 | 0.8408 | 0.0005 | 0.383 |
| 37 | 3.69 | 0.2074 | 0.6447 | 1.2997 | 0.0003 | 0.247 |
| 38 | 3.78 | 0.2544 | 0.8113 | 1.6398 | 0.0004 | 0.196 |
| 39 | 3.88 | 0.1561 | 0.4979 | 1.0080 | 0.0008 | 0.319 |
| 40 | 3.89 | 0.2436 | 0.7409 | 1.4880 | 0.0017 | 0.214 |
| 41 | 4.00 | 0.1769 | 0.5601 | 1.1338 | 0.0012 | 0.284 |
| 42 | 4.28 | 0.1621 | 0.5143 | 1.0413 | 0.0001 | 0.309 |
| 43 | 4.42 | 0.2416 | 0.7109 | 1.4223 | 0.0086 | 0.221 |
| 44 | 4.47 | 0.1611 | 0.5023 | 1.0134 | 0.0003 | 0.317 |
| 45 | 4.67 | 0.1595 | 0.5041 | 1.0197 | 0.0013 | 0.315 |
| 46 | 4.86 | 0.1143 | 0.3553 | 0.7168 | 0.0054 | 0.441 |
| 47 | 5.36 | 0.2228 | 0.6833 | 1.3759 | 0.0057 | 0.231 |
| 48 | 5.43 | 0.2052 | 0.6196 | 1.2452 | 0.0077 | 0.254 |
| 49 | 5.65 | 0.2511 | 0.7538 | 1.5143 | 0.0089 | 0.209 |
| 50 | 5.67 | 0.1496 | 0.4627 | 0.9348 | 0.0003 | 0.344 |
| 51 | 5.70 | 0.1638 | 0.5073 | 1.0235 | 0.0101 | 0.308 |
| 52 | 5.91 | 0.1139 | 0.3535 | 0.7139 | 0.0018 | 0.448 |
| 53 | 6.00 | 0.1080 | 0.3307 | 0.6660 | 0.0008 | 0.480 |
| 54 | 6.01 | 0.2273 | 0.6778 | 1.3613 | 0.0019 | 0.234 |
| 55 | 6.03 | 0.1183 | 0.3783 | 0.7668 | 0.0016 | 0.419 |
| 56 | 6.07 | 0.1441 | 0.4473 | 0.9042 | 0.0025 | 0.354 |
| 57 | 6.16 | 0.1268 | 0.3843 | 0.7741 | 0.0024 | 0.412 |
| 58 | 6.29 | 0.0711 | 0.2169 | 0.4381 | 0.0003 | 0.733 |
| 59 | 6.43 | 0.0862 | 0.2650 | 0.5353 | 0.0000 | 0.601 |
| 60 | 6.51 | 0.0854 | 0.2594 | 0.5240 | 0.0005 | 0.612 |
| 61 | 6.57 | 0.1222 | 0.3724 | 0.7516 | 0.0001 | 0.427 |
| 62 | 6.60 | 0.1450 | 0.4350 | 0.8762 | 0.0002 | 0.366 |
| 63 | 6.65 | 0.1540 | 0.4666 | 0.9406 | 0.0008 | 0.341 |
| 64 | 6.77 | 0.1547 | 0.4534 | 0.9102 | 0.0030 | 0.349 |
| 65 | 6.86 | 0.1328 | 0.4001 | 0.8069 | 0.0009 | 0.397 |
| 66 | 6.88 | 0.1140 | 0.3405 | 0.6843 | 0.0003 | 0.467 |
| 67 | 6.93 | 0.0699 | 0.2118 | 0.4274 | 0.0001 | 0.751 |
| 68 | 6.95 | 0.0745 | 0.2168 | 0.4352 | 0.0004 | 0.733 |
| 69 | 7.05 | 0.1006 | 0.3090 | 0.6245 | 0.0013 | 0.513 |
| 70 | 7.12 | 0.1401 | 0.4203 | 0.8470 | 0.0002 | 0.379 |
| 71 | 7.21 | 0.1601 | 0.4895 | 0.9914 | 0.0035 | 0.323 |
| 72 | 7.26 | 0.1777 | 0.5322 | 1.0712 | 0.0029 | 0.297 |
| 73 | 7.30 | 0.1379 | 0.4086 | 0.8218 | 0.0010 | 0.389 |
| 74 | 7.45 | 0.2036 | 0.6031 | 1.2173 | 0.0022 | 0.263 |
| 75 | 7.85 | 0.1845 | 0.5638 | 1.1446 | 0.0233 | 0.271 |
| 76 | 7.94 | 0.2062 | 0.6255 | 1.2660 | 0.0066 | 0.252 |
| 77 | 8.07 | 0.1613 | 0.5163 | 1.0527 | 0.0042 | 0.306 |
| 78 | 8.16 | 0.1754 | 0.5255 | 1.0618 | 0.0116 | 0.296 |
| 79 | 9.29 | 0.0905 | 0.2282 | 0.4501 | 0.0006 | 0.696 |
| 80 | 9.38 | 0.0794 | 0.2108 | 0.4183 | 0.0000 | 0.755 |
| 81 | 9.38 | 0.0592 | 0.1588 | 0.3171 | 0.0000 | 1.00 |
| 82 | 9.53 | 0.0630 | 0.1766 | 0.3546 | 0.0007 | 0.898 |
| 83 | 9.63 | 0.0578 | 0.1590 | 0.3193 | 0.0000 | 1.00 |
| 84 | 9.69 | 0.0737 | 0.1916 | 0.3808 | 0.0019 | 0.822 |
| 85 | 9.69 | 0.0713 | 0.1836 | 0.3636 | 0.0017 | 0.859 |
| 86 | 9.74 | 0.1226 | 0.3063 | 0.6016 | 0.0041 | 0.513 |
| 87 | 9.82 | 0.0658 | 0.1867 | 0.3802 | 0.0015 | 0.846 |
| 88 | 9.86 | 0.0639 | 0.1743 | 0.3505 | 0.0050 | 0.887 |
| 89 | 9.91 | 0.0653 | 0.1742 | 0.3489 | 0.0020 | 0.903 |
| 90 | 9.99 | 0.1114 | 0.2830 | 0.5595 | 0.0004 | 0.562 |
| 91 | 10.01 | 0.0777 | 0.2082 | 0.4184 | 0.0002 | 0.764 |
| 92 | 10.06 | 0.0943 | 0.2417 | 0.4786 | 0.0013 | 0.655 |
| 93 | 10.07 | 0.0683 | 0.1872 | 0.3748 | 0.0005 | 0.848 |
| 94 | 10.15 | 0.0976 | 0.2482 | 0.4920 | 0.0008 | 0.639 |
| 95 | 10.23 | 0.0827 | 0.2096 | 0.4138 | 0.0010 | 0.756 |
| 96 | 10.35 | 0.0829 | 0.2081 | 0.4097 | 0.0013 | 0.760 |
| 97 | 10.50 | 0.0722 | 0.1865 | 0.3696 | 0.0149 | 0.790 |
| 98 | 10.52 | 0.0595 | 0.1614 | 0.3218 | 0.0118 | 0.919 |
| 99 | 10.56 | 0.0705 | 0.1909 | 0.3815 | 0.0010 | 0.829 |
| 100 | 10.77 | 0.0828 | 0.2142 | 0.4237 | 0.0044 | 0.728 |
| 101 | 10.89 | 0.1046 | 0.2822 | 0.5613 | 0.0056 | 0.553 |
| 102 | 10.91 | 0.0561 | 0.1537 | 0.3073 | 0.0021 | 1.02 |
| 103 | 11.06 | 0.1015 | 0.2659 | 0.5271 | 0.0110 | 0.575 |
| 104 | 11.07 | 0.0969 | 0.2544 | 0.5045 | 0.0110 | 0.600 |
| 105 | 11.22 | 0.1525 | 0.3797 | 0.7467 | 0.0036 | 0.415 |
| 106 | 11.25 | 0.0983 | 0.2499 | 0.4934 | 0.0024 | 0.631 |
| 107 | 11.46 | 0.0969 | 0.2531 | 0.5013 | 0.0023 | 0.623 |
| 108 | 11.53 | 0.1244 | 0.3322 | 0.6633 | 0.0113 | 0.463 |
| 109 | 11.84 | 0.1309 | 0.3390 | 0.6726 | 0.0091 | 0.457 |
| 110 | 11.87 | 0.1055 | 0.2860 | 0.5702 | 0.0209 | 0.519 |
| 111 | 11.98 | 0.1384 | 0.3418 | 0.6734 | 0.0071 | 0.456 |
| 112 | 12.10 | 0.1518 | 0.3952 | 0.7847 | 0.0000 | 0.403 |
| 113 | 12.55 | 0.1660 | 0.4060 | 0.7982 | 0.0098 | 0.383 |
| 114 | 12.60 | 0.1799 | 0.4301 | 0.8432 | 0.0052 | 0.366 |
| 115 | 14.34 | 0.1662 | 0.4349 | 0.8687 | 0.0000 | 0.366 |
| 116 | 14.52 | 0.1300 | 0.3353 | 0.6686 | 0.0000 | 0.475 |
| 117 | 14.60 | 0.0961 | 0.2634 | 0.5298 | 0.0000 | 0.604 |
| 118 | 14.70 | 0.1045 | 0.3126 | 0.6373 | 0.0000 | 0.509 |
| 119 | 14.90 | 0.0858 | 0.2552 | 0.5226 | 0.0001 | 0.623 |
| 120 | 15.03 | 0.1488 | 0.4195 | 0.8450 | 0.0000 | 0.379 |
| 121 | 15.09 | 0.1421 | 0.3776 | 0.7578 | 0.0000 | 0.422 |
| 122 | 15.45 | 0.0792 | 0.2380 | 0.4875 | 0.0001 | 0.669 |
| 123 | 15.58 | 0.1339 | 0.3635 | 0.7295 | 0.0000 | 0.438 |
| 124 | 15.67 | 0.1039 | 0.3022 | 0.6144 | 0.0000 | 0.527 |
| 125 | 15.82 | 0.1398 | 0.3626 | 0.7215 | 0.0000 | 0.439 |
| 126 | 16.09 | 0.1309 | 0.3605 | 0.7251 | 0.0003 | 0.441 |
| 127 | 17.23 | 0.2142 | 0.5285 | 1.0331 | 0.0000 | 0.301 |
| 128 | 17.61 | 0.1506 | 0.3594 | 0.6977 | 0.0042 | 0.438 |
| 129 | 17.85 | 0.1839 | 0.4054 | 0.7745 | 0.0585 | 0.343 |
| 130 | 18.10 | 0.1515 | 0.3473 | 0.6688 | 0.0048 | 0.452 |
| 131 | 18.29 | 0.1216 | 0.2665 | 0.5087 | 0.0000 | 0.597 |
| 132 | 18.35 | 0.1643 | 0.3776 | 0.7281 | 0.0155 | 0.405 |
| 133 | 18.50 | 0.1502 | 0.3295 | 0.6294 | 0.0069 | 0.473 |
| 134 | 18.58 | 0.1959 | 0.4315 | 0.8244 | 0.0218 | 0.351 |
| 135 | 18.58 | 0.1605 | 0.3664 | 0.7041 | 0.0165 | 0.416 |
| 136 | 18.95 | 0.1491 | 0.3230 | 0.6149 | 0.0061 | 0.484 |
| 137 | 19.11 | 0.1750 | 0.3897 | 0.7451 | 0.0000 | 0.408 |
| 138 | 19.28 | 0.1566 | 0.3249 | 0.6122 | 0.0010 | 0.488 |
| 139 | 19.34 | 0.0868 | 0.2051 | 0.3965 | 0.0521 | 0.619 |
| 140 | 19.49 | 0.1224 | 0.2403 | 0.4476 | 0.0126 | 0.629 |
| 141 | 19.51 | 0.1189 | 0.2462 | 0.4635 | 0.0201 | 0.598 |
| 142 | 19.80 | 0.1141 | 0.2383 | 0.4490 | 0.0024 | 0.661 |
| 143 | 19.85 | 0.1018 | 0.1984 | 0.3693 | 0.0064 | 0.777 |
| 144 | 19.86 | 0.1081 | 0.2189 | 0.4102 | 0.0075 | 0.703 |
| 145 | 19.96 | 0.1168 | 0.2605 | 0.4973 | 0.0032 | 0.603 |
| 146 | 20.02 | 0.1091 | 0.2314 | 0.4373 | 0.0091 | 0.662 |
| 147 | 20.34 | 0.1223 | 0.2781 | 0.5321 | 0.0007 | 0.571 |
| 148 | 20.45 | 0.0985 | 0.2174 | 0.4131 | 0.0092 | 0.702 |
| 149 | 21.19 | 0.1360 | 0.2527 | 0.4629 | 0.0178 | 0.588 |
| 150 | 21.31 | 0.1101 | 0.2050 | 0.3756 | 0.0317 | 0.672 |

Over the whole mesh at 300 K, with the branches numbered by frequency and the means weighted by heat capacity:

| Branch | Mean THz | Heat capacity (kJ/(m³ K)) | Mean speed (km/s) | Mean width (THz) | Particle conductivity (mW/(m K)) |
| --- | --- | --- | --- | --- | --- |
| 1 | 0.71 | 19.4 | 1.268 | 0.2856 | 16.2 |
| 2 | 0.91 | 19.4 | 1.029 | 0.3134 | 9.6 |
| 3 | 1.07 | 19.3 | 0.906 | 0.3276 | 5.4 |
| 4 | 1.23 | 19.5 | 0.792 | 0.3208 | 5.5 |
| 5 | 1.34 | 19.5 | 0.523 | 0.3605 | 1.1 |
| 6 | 1.45 | 19.5 | 0.432 | 0.3654 | 0.6 |
| 7 | 1.54 | 19.5 | 0.527 | 0.3546 | 1.1 |
| 8 | 1.62 | 19.5 | 0.411 | 0.3544 | 0.7 |
| 9 | 1.69 | 19.5 | 0.483 | 0.3274 | 1.1 |
| 10 | 1.77 | 19.5 | 0.402 | 0.3555 | 0.6 |
| 11 | 1.85 | 19.4 | 0.400 | 0.3377 | 0.6 |
| 12 | 1.92 | 19.4 | 0.400 | 0.3731 | 0.5 |
| 13 | 1.99 | 19.4 | 0.363 | 0.3763 | 0.5 |
| 14 | 2.06 | 19.4 | 0.421 | 0.3699 | 0.7 |
| 15 | 2.11 | 19.4 | 0.417 | 0.3857 | 0.6 |
| 16 | 2.18 | 19.4 | 0.341 | 0.3718 | 0.4 |
| 17 | 2.23 | 19.4 | 0.327 | 0.4052 | 0.4 |
| 18 | 2.31 | 19.4 | 0.409 | 0.3867 | 0.6 |
| 19 | 2.38 | 19.4 | 0.392 | 0.4016 | 0.5 |
| 20 | 2.45 | 19.3 | 0.350 | 0.4116 | 0.4 |
| 21 | 2.52 | 19.3 | 0.381 | 0.3870 | 0.5 |
| 22 | 2.58 | 19.3 | 0.412 | 0.3979 | 0.5 |
| 23 | 2.65 | 19.3 | 0.371 | 0.4180 | 0.4 |
| 24 | 2.71 | 19.3 | 0.348 | 0.4150 | 0.3 |
| 25 | 2.77 | 19.3 | 0.351 | 0.4201 | 0.4 |
| 26 | 2.84 | 19.3 | 0.360 | 0.4609 | 0.4 |
| 27 | 2.90 | 19.2 | 0.380 | 0.4579 | 0.4 |
| 28 | 2.96 | 19.2 | 0.372 | 0.5262 | 0.3 |
| 29 | 3.06 | 19.2 | 0.425 | 0.5081 | 0.5 |
| 30 | 3.15 | 19.2 | 0.453 | 0.5148 | 0.5 |
| 31 | 3.24 | 19.2 | 0.419 | 0.5141 | 0.4 |
| 32 | 3.31 | 19.1 | 0.431 | 0.5400 | 0.5 |
| 33 | 3.38 | 19.1 | 0.438 | 0.5525 | 0.5 |
| 34 | 3.47 | 19.1 | 0.406 | 0.5221 | 0.4 |
| 35 | 3.55 | 19.1 | 0.470 | 0.4570 | 0.6 |
| 36 | 3.63 | 19.0 | 0.392 | 0.4986 | 0.4 |
| 37 | 3.71 | 19.0 | 0.438 | 0.5728 | 0.4 |
| 38 | 3.80 | 19.0 | 0.439 | 0.5480 | 0.4 |
| 39 | 3.90 | 19.0 | 0.429 | 0.5658 | 0.4 |
| 40 | 4.00 | 18.9 | 0.371 | 0.6761 | 0.3 |
| 41 | 4.11 | 18.9 | 0.359 | 0.7025 | 0.2 |
| 42 | 4.22 | 18.9 | 0.334 | 0.5914 | 0.2 |
| 43 | 4.41 | 18.8 | 0.313 | 0.5344 | 0.2 |
| 44 | 4.55 | 18.7 | 0.413 | 0.5302 | 0.4 |
| 45 | 4.72 | 18.7 | 0.440 | 0.4935 | 0.5 |
| 46 | 4.86 | 18.6 | 0.276 | 0.4537 | 0.2 |
| 47 | 5.30 | 18.5 | 0.396 | 0.6667 | 0.3 |
| 48 | 5.41 | 18.4 | 0.314 | 0.6196 | 0.2 |
| 49 | 5.62 | 18.3 | 0.253 | 0.6298 | 0.1 |
| 50 | 5.71 | 18.3 | 0.244 | 0.5325 | 0.1 |
| 51 | 5.78 | 18.2 | 0.272 | 0.4705 | 0.2 |
| 52 | 5.87 | 18.2 | 0.267 | 0.4625 | 0.2 |
| 53 | 5.95 | 18.2 | 0.285 | 0.4410 | 0.2 |
| 54 | 6.05 | 18.1 | 0.329 | 0.4460 | 0.3 |
| 55 | 6.14 | 18.1 | 0.337 | 0.4204 | 0.3 |
| 56 | 6.22 | 18.0 | 0.259 | 0.3834 | 0.2 |
| 57 | 6.30 | 18.0 | 0.221 | 0.2954 | 0.2 |
| 58 | 6.38 | 18.0 | 0.249 | 0.3096 | 0.2 |
| 59 | 6.47 | 17.9 | 0.212 | 0.3300 | 0.2 |
| 60 | 6.53 | 17.9 | 0.216 | 0.3294 | 0.2 |
| 61 | 6.59 | 17.9 | 0.164 | 0.3961 | 0.1 |
| 62 | 6.64 | 17.8 | 0.200 | 0.4423 | 0.1 |
| 63 | 6.70 | 17.8 | 0.209 | 0.4181 | 0.1 |
| 64 | 6.75 | 17.8 | 0.238 | 0.4132 | 0.2 |
| 65 | 6.84 | 17.7 | 0.253 | 0.3468 | 0.2 |
| 66 | 6.90 | 17.7 | 0.175 | 0.3273 | 0.1 |
| 67 | 6.96 | 17.7 | 0.221 | 0.3551 | 0.2 |
| 68 | 7.01 | 17.7 | 0.254 | 0.3497 | 0.2 |
| 69 | 7.05 | 17.6 | 0.203 | 0.3470 | 0.1 |
| 70 | 7.14 | 17.6 | 0.245 | 0.4355 | 0.2 |
| 71 | 7.21 | 17.6 | 0.266 | 0.4415 | 0.2 |
| 72 | 7.28 | 17.5 | 0.240 | 0.4187 | 0.2 |
| 73 | 7.35 | 17.5 | 0.273 | 0.4853 | 0.2 |
| 74 | 7.49 | 17.4 | 0.270 | 0.5140 | 0.2 |
| 75 | 7.82 | 17.2 | 0.316 | 0.5553 | 0.2 |
| 76 | 7.93 | 17.2 | 0.249 | 0.5605 | 0.1 |
| 77 | 8.08 | 17.1 | 0.459 | 0.5658 | 0.4 |
| 78 | 8.24 | 17.0 | 0.692 | 0.6366 | 0.9 |
| 79 | 9.27 | 16.4 | 0.089 | 0.1839 | 0.0 |
| 80 | 9.34 | 16.3 | 0.123 | 0.1780 | 0.1 |
| 81 | 9.43 | 16.3 | 0.110 | 0.1433 | 0.1 |
| 82 | 9.53 | 16.2 | 0.151 | 0.1908 | 0.1 |
| 83 | 9.60 | 16.2 | 0.113 | 0.1670 | 0.1 |
| 84 | 9.68 | 16.1 | 0.137 | 0.1896 | 0.1 |
| 85 | 9.74 | 16.1 | 0.141 | 0.2077 | 0.1 |
| 86 | 9.78 | 16.0 | 0.142 | 0.2564 | 0.1 |
| 87 | 9.83 | 16.0 | 0.153 | 0.2394 | 0.1 |
| 88 | 9.86 | 16.0 | 0.145 | 0.2126 | 0.1 |
| 89 | 9.92 | 15.9 | 0.177 | 0.2130 | 0.1 |
| 90 | 9.97 | 15.9 | 0.187 | 0.2003 | 0.2 |
| 91 | 10.03 | 15.9 | 0.150 | 0.2218 | 0.1 |
| 92 | 10.09 | 15.8 | 0.189 | 0.2182 | 0.2 |
| 93 | 10.15 | 15.8 | 0.201 | 0.2206 | 0.2 |
| 94 | 10.21 | 15.8 | 0.217 | 0.2604 | 0.2 |
| 95 | 10.33 | 15.7 | 0.178 | 0.2150 | 0.2 |
| 96 | 10.40 | 15.6 | 0.218 | 0.2518 | 0.2 |
| 97 | 10.51 | 15.6 | 0.208 | 0.2003 | 0.2 |
| 98 | 10.60 | 15.5 | 0.242 | 0.2213 | 0.3 |
| 99 | 10.70 | 15.4 | 0.306 | 0.2294 | 0.4 |
| 100 | 10.80 | 15.4 | 0.297 | 0.2400 | 0.4 |
| 101 | 10.87 | 15.3 | 0.240 | 0.2546 | 0.2 |
| 102 | 10.97 | 15.2 | 0.323 | 0.2546 | 0.4 |
| 103 | 11.06 | 15.2 | 0.353 | 0.2543 | 0.5 |
| 104 | 11.19 | 15.1 | 0.377 | 0.2891 | 0.5 |
| 105 | 11.31 | 15.0 | 0.278 | 0.2715 | 0.3 |
| 106 | 11.42 | 14.9 | 0.357 | 0.2882 | 0.4 |
| 107 | 11.52 | 14.9 | 0.270 | 0.3007 | 0.2 |
| 108 | 11.63 | 14.8 | 0.412 | 0.2945 | 0.6 |
| 109 | 11.74 | 14.7 | 0.345 | 0.3123 | 0.4 |
| 110 | 11.86 | 14.6 | 0.265 | 0.2871 | 0.2 |
| 111 | 11.95 | 14.6 | 0.232 | 0.2820 | 0.2 |
| 112 | 12.21 | 14.4 | 0.314 | 0.4396 | 0.2 |
| 113 | 12.58 | 14.1 | 0.284 | 0.4501 | 0.2 |
| 114 | 12.81 | 14.0 | 0.433 | 0.4691 | 0.4 |
| 115 | 14.40 | 12.8 | 0.179 | 0.4073 | 0.1 |
| 116 | 14.52 | 12.7 | 0.262 | 0.3299 | 0.2 |
| 117 | 14.59 | 12.7 | 0.179 | 0.3343 | 0.1 |
| 118 | 14.66 | 12.6 | 0.156 | 0.3260 | 0.1 |
| 119 | 14.89 | 12.5 | 0.244 | 0.3224 | 0.2 |
| 120 | 15.00 | 12.4 | 0.187 | 0.3919 | 0.1 |
| 121 | 15.23 | 12.2 | 0.319 | 0.3056 | 0.3 |
| 122 | 15.39 | 12.1 | 0.343 | 0.2831 | 0.3 |
| 123 | 15.62 | 11.9 | 0.241 | 0.3406 | 0.1 |
| 124 | 15.74 | 11.8 | 0.295 | 0.3598 | 0.2 |
| 125 | 15.89 | 11.7 | 0.395 | 0.3261 | 0.3 |
| 126 | 16.10 | 11.6 | 0.356 | 0.3611 | 0.2 |
| 127 | 17.35 | 10.7 | 0.382 | 0.5308 | 0.2 |
| 128 | 17.69 | 10.5 | 0.355 | 0.4051 | 0.2 |
| 129 | 17.82 | 10.4 | 0.293 | 0.4440 | 0.1 |
| 130 | 17.99 | 10.2 | 0.425 | 0.3737 | 0.3 |
| 131 | 18.37 | 10.0 | 0.247 | 0.3283 | 0.1 |
| 132 | 18.44 | 9.9 | 0.236 | 0.3564 | 0.1 |
| 133 | 18.54 | 9.9 | 0.236 | 0.3794 | 0.1 |
| 134 | 18.63 | 9.8 | 0.223 | 0.3664 | 0.1 |
| 135 | 18.78 | 9.7 | 0.375 | 0.3380 | 0.3 |
| 136 | 18.98 | 9.6 | 0.525 | 0.3524 | 0.5 |
| 137 | 19.23 | 9.4 | 0.387 | 0.3280 | 0.3 |
| 138 | 19.33 | 9.3 | 0.212 | 0.3237 | 0.1 |
| 139 | 19.43 | 9.3 | 0.182 | 0.2708 | 0.1 |
| 140 | 19.50 | 9.2 | 0.205 | 0.2734 | 0.1 |
| 141 | 19.66 | 9.1 | 0.351 | 0.2566 | 0.3 |
| 142 | 19.75 | 9.1 | 0.209 | 0.2450 | 0.1 |
| 143 | 19.84 | 9.0 | 0.238 | 0.2479 | 0.2 |
| 144 | 19.91 | 8.9 | 0.241 | 0.2387 | 0.2 |
| 145 | 20.04 | 8.9 | 0.455 | 0.2515 | 0.5 |
| 146 | 20.19 | 8.8 | 0.561 | 0.2496 | 1.0 |
| 147 | 20.52 | 8.6 | 0.630 | 0.3013 | 0.8 |
| 148 | 20.70 | 8.4 | 0.789 | 0.3417 | 1.5 |
| 149 | 21.24 | 8.1 | 0.428 | 0.2511 | 0.4 |
| 150 | 21.46 | 8.0 | 0.590 | 0.2823 | 1.0 |

The heat capacity comes to 2.38 MJ/(m³ K), and the last column to 0.0831 W/(m K). The mean mode moves at 0.34 km/s and has a width of 0.38 THz, against a mean spacing between branches of 21.74/150 = 0.14 THz. Weighted by the particle conductivity, the median speed is 0.93 km/s, the median lifetime 0.59 ps and the median mean free path 0.44 nm.

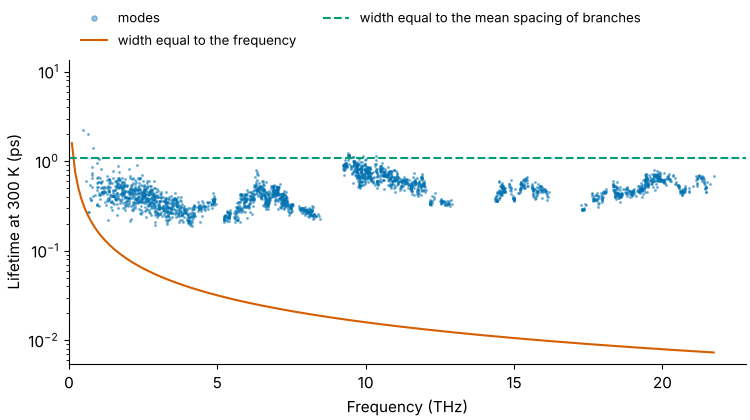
The lifetimes at 300 K of 2,500 modes of S55, picked at random from the mesh's distinct wave vectors. Modes below the dashed line overlap their neighbours, as do some above it where branches crowd. Below the solid line a mode would hardly oscillate, and none of those drawn lies there.

#### The conductivity

Conductivities are in W/(m K). x, y and z are the Cartesian axes in which the conventional cell's unit vectors are a = (1.000, −0.013, 0.004), b = (−0.347, 0.938, −0.005), c = (−0.344, −0.451, 0.824).

| T (K) | xx | yy | zz | yz | xz | xy | Mean as particles | Mean between branches | Mean in total | Width ÷ frequency, capped at 100%, mean by heat capacity |
| --- | --- | --- | --- | --- | --- | --- | --- | --- | --- | --- |
| 50 | 0.444 | 0.465 | 0.630 | 0.014 | 0.011 | −0.026 | 0.372 | 0.141 | 0.513 | 2.7% |
| 100 | 0.426 | 0.426 | 0.594 | 0.005 | 0.010 | −0.022 | 0.190 | 0.292 | 0.482 | 4.4% |
| 150 | 0.466 | 0.461 | 0.626 | 0.001 | 0.011 | −0.021 | 0.137 | 0.381 | 0.518 | 5.7% |
| 200 | 0.504 | 0.496 | 0.658 | −0.002 | 0.013 | −0.021 | 0.111 | 0.442 | 0.553 | 6.8% |
| 300 | 0.559 | 0.548 | 0.702 | −0.006 | 0.016 | −0.021 | 0.083 | 0.520 | 0.603 | 9.2% |
| 400 | 0.594 | 0.582 | 0.728 | −0.008 | 0.017 | −0.020 | 0.067 | 0.568 | 0.635 | 11.6% |
| 500 | 0.618 | 0.606 | 0.745 | −0.008 | 0.017 | −0.018 | 0.055 | 0.601 | 0.656 | 14.1% |
| 600 | 0.637 | 0.625 | 0.758 | −0.009 | 0.017 | −0.018 | 0.047 | 0.626 | 0.673 | 16.6% |
| 750 | 0.659 | 0.649 | 0.772 | −0.009 | 0.016 | −0.016 | 0.039 | 0.655 | 0.693 | 20.3% |
| 900 | 0.679 | 0.669 | 0.784 | −0.008 | 0.015 | −0.016 | 0.032 | 0.678 | 0.710 | 24.1% |

At 300 K the principal values are 0.532, 0.573 and 0.704, and the terms between branches give 86% of the mean. From 300 to 600 K the mean goes as T to the power 0.16, where particles with a classical heat capacity would give −1. The value at 50 K hangs on few modes, and is the least sure.

With the heat capacity C, the mean conductivity gives the diffusivity κ/C, which sets how fast a change of temperature spreads, and the effusivity √(κC), which sets how much heat a surface takes up.

| T (K) | κ (W/(m K)) | C (MJ/(m³ K)) | Diffusivity (mm²/s) | Effusivity (W √s/(m² K)) |
| --- | --- | --- | --- | --- |
| 100 | 0.482 | 1.19 | 0.406 | 760 |
| 300 | 0.603 | 2.38 | 0.253 | 1200 |
| 600 | 0.673 | 2.77 | 0.243 | 1360 |

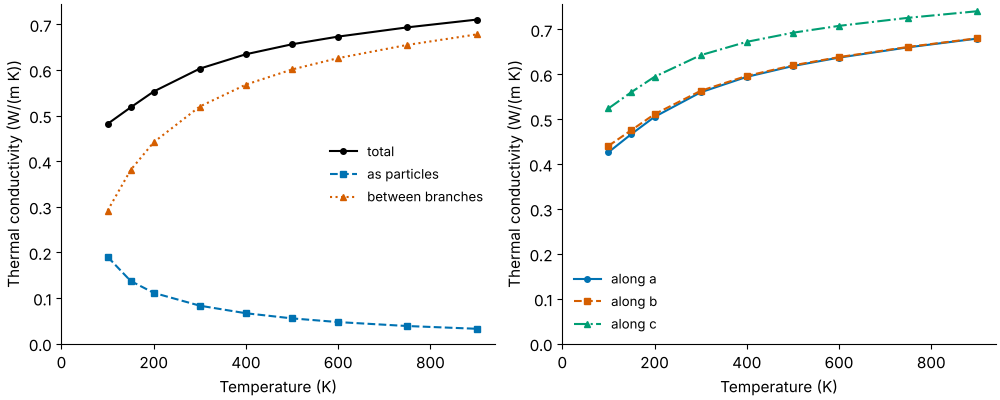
The lattice's thermal conductivity of S55, from the first run (on a mesh, with Lorentzian lines), as the mean over directions with its two parts (left), and in total along the conventional cell's axes (right).

#### Which phonons carry it

| Frequency (THz) | Particle conductivity at 300 K (mW/(m K)) |
| --- | --- |
| 0.00 to 1.09 | 33.8 |
| 1.09 to 2.17 | 11.1 |
| 2.17 to 3.26 | 6.7 |
| 3.26 to 4.35 | 4.5 |
| 4.35 to 5.44 | 1.7 |
| 5.44 to 6.52 | 2.4 |
| 6.52 to 7.61 | 2.2 |
| 7.61 to 8.70 | 1.6 |
| 8.70 to 9.78 | 0.7 |
| 9.78 to 10.87 | 3.1 |
| 10.87 to 11.96 | 3.9 |
| 11.96 to 13.05 | 0.9 |
| 13.05 to 14.13 | 0.0 |
| 14.13 to 15.22 | 0.8 |
| 15.22 to 16.31 | 1.3 |
| 16.31 to 17.39 | 0.1 |
| 17.39 to 18.48 | 0.9 |
| 18.48 to 19.57 | 1.5 |
| 19.57 to 20.66 | 3.5 |
| 20.66 to 21.74 | 2.4 |

| Mean free path up to (nm) | Share of the particle conductivity |
| --- | --- |
| 0.060 | 0.7% |
| 0.12 | 7.7% |
| 0.24 | 31.5% |
| 0.48 | 52.1% |
| 0.96 | 63.1% |
| 1.9 | 70.7% |
| 3.9 | 83.6% |
| 7.7 | 92.2% |

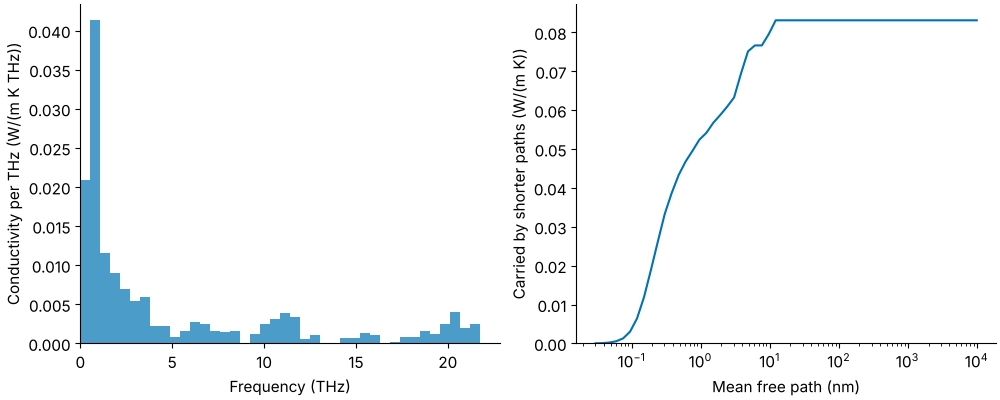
Which phonons of S55 carry the particle part of the conductivity at 300 K, by frequency (left) and accumulated over mean free path (right). Half of it comes from under 1.8 THz, and half from paths shorter than 0.44 nm.

Walls a distance L apart add a rate of about v/L to each mode. This is the mean conductivity with them, taking the terms between branches as unchanged, beside that of an isotopically pure crystal.

| T (K) | Large crystal | L = 10 nm | L = 30 nm | L = 100 nm | L = 1,000 nm | No isotopes |
| --- | --- | --- | --- | --- | --- | --- |
| 100 | 0.482 | 0.422 | 0.450 | 0.469 | 0.480 | 0.482 |
| 300 | 0.603 | 0.593 | 0.599 | 0.602 | 0.603 | 0.604 |
| 600 | 0.673 | 0.670 | 0.672 | 0.673 | 0.673 | 0.674 |

#### Convergence

At 300 K, as means over directions in W/(m K):

| Run | Wave vectors | Range of the constants (Å) | As particles | Between branches | Total |
| --- | --- | --- | --- | --- | --- |
| Main | 100 | 5.46 | 0.083 | 0.520 | 0.603 |
| Coarser mesh | 36 | 5.46 | 0.068 | 0.514 | 0.582 |
| Coarser mesh and shorter range | 36 | 4.48 | 0.070 | 0.514 | 0.584 |

The runs' differences give an error bar on the mean at 300 K. Where the finer mesh gives more, what a mesh misses is taken to go as its spacing.

| Source | Arithmetic | Change (W/(m K)) |
| --- | --- | --- |
| Mesh, carried on to an endless one | (0.603 − 0.582)/(∛(100/36) − 1) | 0.052 |
| Range of the constants | 0.584 − 0.582 | 0.002 |

The root of the sum of their squares is 0.052 W/(m K).

A finite mesh misses the longest sound waves, and relaxation times treat collisions that keep the crystal momentum as if they resisted the flow. Both tend to make the value too low, and leaving out four-phonon scattering and defects makes it too high.

### The polymorph's values

At 300 K the mean is 0.60 ± 0.05 W/(m K). That bar is the mean's alone, and covers the mesh and the range of the third-order constants, but those constants weren't tested against DFT for S55. It doesn't cover the harmonic supercell's size, four-phonon scattering, the shift of frequencies with temperature or defects, which may matter more.

At 300 K S55 conducts 0.560, 0.563 and 0.643 W/(m K) along its conventional axes a, b and c. Half of its particle part comes from mean free paths under 0.44 nm, and grains of 30 nm would bring the mean down to 0.599 W/(m K).

In S55 the modes' widths at 300 K average 9% of their frequencies, counting none as over 100%, and modes wider than their frequency hold 0.0% of the heat capacity. The theory takes the widths to be small, so the value is far rougher than its bar. In S55 55% of the rms force at 600 K isn't harmonic, so its values at that temperature and above are rough. For K in S55 71% of the rms force isn't harmonic at 300 K, so that element's motion is rough from there. No separate long-range electric term is added to the phonons, so the splitting of longitudinal from transverse optical modes is missing at Γ and rough near it. The values are for a perfect crystal, and assume that the phase survives at each temperature.

Relaxed in the learned potential, S55 has the same structure as S49, with no atom over 0.01 Å from its counterpart. So these values are that one structure's, and can't tell those polymorphs apart.

The terms between branches here have Lorentzian lines, which overstate the pairs of modes that lie far apart in frequency. A rough test took the modes as damped oscillators instead, with 16 wave vectors, a small supercell and the widths found before. At 300 K it lowers the mean conductivity of S55 by 12%, or 13% in the worst direction. So the values with Lorentzians are probably too high by about that much, which their bars don't cover.

## Powder patterns and thermal motion of polymorph S55

DFT here is VASP in r²SCAN+rVV10.

The phonons here are calculated in the learned interatomic potential that was used for the structure search.

A powder pattern is how a laboratory would recognise the phase. The lines' places follow from the cell by Bragg's law, λ = 2d sin θ, and their strengths from the structure factor F = Σ f·exp(−2π² g·U·g)·exp(2πi g·r), summed over the atoms. Here g is the reciprocal vector of length 1/d, r an atom's place, U its tensor of mean square displacements, and f its scattering strength. For X-rays f starts at the atomic number and falls with sin θ/λ, and for neutrons it's a fixed length, which doesn't grow with the atomic number. Both come from standard tables for neutral, natural atoms. The wavelength is set to λ = 1.5406 Å (copper Kα₁) throughout.

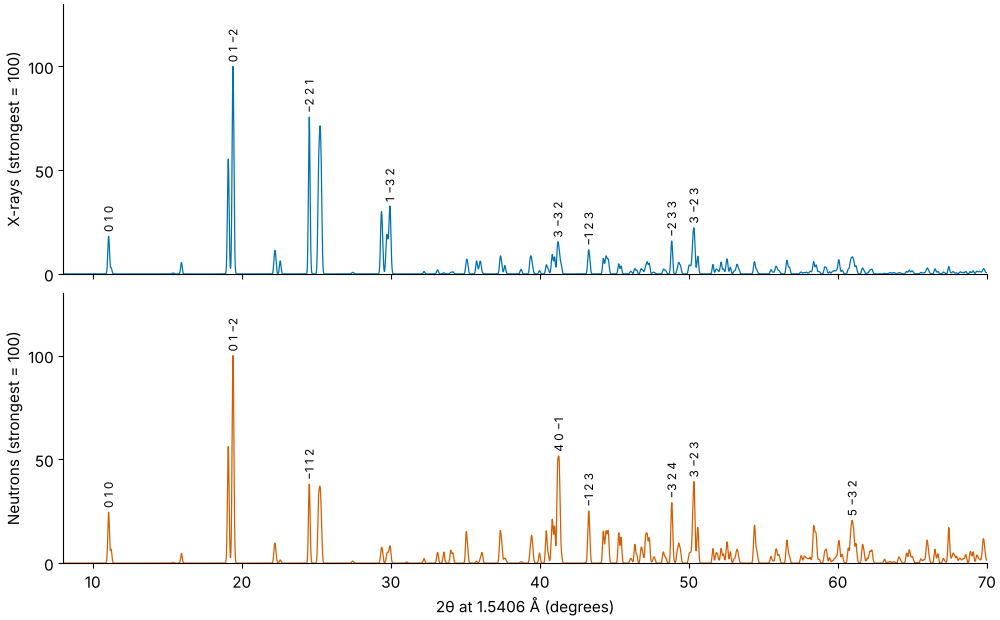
The calculated powder pattern of S55, for X-rays (top) and neutrons (bottom). Lines are given a full width of 0.12°, and some strong peaks are labelled, in the conventional cell of S55, by the reflection that adds the most at their top.

### Polymorph S55

DFT's static cell, in P1, has a = 9.594, b = 9.597 and c = 9.691 Å, with α = 108.0°, β = 110.5° and γ = 109.5°. The thermal strain comes from the learned potential's phonons in twelve strained cells. To first order it is the elastic compliance times Σ E·γ/V, where E is a mode's energy with its zero-point part, γ its Grüneisen tensor and V the volume. At 300 K that gives 1.58%, 1.66% and 0.38% along a, b and c. The cell then has a = 9.743, b = 9.753 and c = 9.728 Å, with α = 107.6°, β = 110.1° and γ = 110.6°, which is 3.1% larger in volume. The fractional coordinates are left as DFT's.

#### Thermal motion

An atom of mass m has U = Σ E·e·e*/(m·ω²), averaged over the mesh's wave vectors and summed over the branches, where E is a mode's energy with its zero-point part and e the atom's part of its eigenvector. These come from the learned potential's harmonic phonons, on a mesh of 6×6×6. A finite mesh misses a little of the longest waves' motion. At 300 K the distinct sites have the following, in Å², with B = 8π²U for the mean.

| Element and Wyckoff letter | x | y | z | Least U | Middle | Greatest | Mean U | B |
| --- | --- | --- | --- | --- | --- | --- | --- | --- |
| F a | 0.0578 | 0.3976 | 0.9002 | 0.0119 | 0.0280 | 0.0366 | 0.0255 | 2.01 |
| F a | 0.4725 | 0.7254 | 0.7089 | 0.0161 | 0.0203 | 0.0338 | 0.0234 | 1.85 |
| F a | 0.6952 | 0.3947 | 0.3260 | 0.0107 | 0.0235 | 0.0427 | 0.0256 | 2.02 |
| F a | 0.9727 | 0.8957 | 0.3145 | 0.0119 | 0.0291 | 0.0363 | 0.0258 | 2.03 |
| F a | 0.0314 | 0.9233 | 0.8088 | 0.0122 | 0.0346 | 0.0462 | 0.0310 | 2.45 |
| F a | 0.7860 | 0.9699 | 0.7861 | 0.0119 | 0.0292 | 0.0530 | 0.0314 | 2.48 |
| F a | 0.0984 | 0.9405 | 0.0938 | 0.0123 | 0.0336 | 0.0503 | 0.0321 | 2.53 |
| F a | 0.8288 | 0.9525 | 0.0558 | 0.0105 | 0.0240 | 0.0355 | 0.0233 | 1.84 |
| F a | 0.1931 | 0.4637 | 0.4189 | 0.0121 | 0.0205 | 0.0366 | 0.0230 | 1.82 |
| F a | 0.8458 | 0.3203 | 0.1580 | 0.0117 | 0.0289 | 0.0323 | 0.0243 | 1.92 |
| F a | 0.9380 | 0.7175 | 0.4646 | 0.0098 | 0.0275 | 0.0370 | 0.0248 | 1.95 |
| F a | 0.8843 | 0.5219 | 0.9469 | 0.0101 | 0.0257 | 0.0368 | 0.0242 | 1.91 |
| F a | 0.6601 | 0.7385 | 0.4280 | 0.0117 | 0.0291 | 0.0534 | 0.0314 | 2.48 |
| F a | 0.3192 | 0.7424 | 0.1244 | 0.0125 | 0.0319 | 0.0516 | 0.0320 | 2.53 |
| F a | 0.3711 | 0.5118 | 0.1613 | 0.0111 | 0.0228 | 0.0364 | 0.0234 | 1.85 |
| F a | 0.5897 | 0.9613 | 0.4070 | 0.0131 | 0.0340 | 0.0463 | 0.0311 | 2.46 |
| F a | 0.0713 | 0.1889 | 0.0606 | 0.0115 | 0.0347 | 0.0461 | 0.0308 | 2.43 |
| F a | 0.8066 | 0.7292 | 0.8331 | 0.0105 | 0.0152 | 0.0268 | 0.0175 | 1.38 |
| F a | 0.7299 | 0.2146 | 0.7526 | 0.0106 | 0.0271 | 0.0366 | 0.0248 | 1.96 |
| F a | 0.1531 | 0.0353 | 0.6276 | 0.0109 | 0.0284 | 0.0703 | 0.0365 | 2.89 |
| F a | 0.6143 | 0.0930 | 0.1629 | 0.0136 | 0.0240 | 0.0333 | 0.0236 | 1.87 |
| F a | 0.4939 | 0.5055 | 0.5081 | 0.0145 | 0.0203 | 0.0349 | 0.0233 | 1.84 |
| F a | 0.2746 | 0.2739 | 0.5145 | 0.0142 | 0.0297 | 0.0608 | 0.0349 | 2.76 |
| F a | 0.6882 | 0.3924 | 0.6195 | 0.0107 | 0.0187 | 0.0467 | 0.0254 | 2.00 |
| F a | 0.2496 | 0.8121 | 0.6012 | 0.0112 | 0.0176 | 0.0466 | 0.0251 | 1.98 |
| F a | 0.6398 | 0.4291 | 0.0609 | 0.0129 | 0.0281 | 0.0321 | 0.0244 | 1.92 |
| F a | 0.5212 | 0.5142 | 0.7973 | 0.0122 | 0.0203 | 0.0367 | 0.0231 | 1.82 |
| F a | 0.4082 | 0.1931 | 0.0569 | 0.0122 | 0.0242 | 0.0346 | 0.0237 | 1.87 |
| F a | 0.8807 | 0.2668 | 0.5865 | 0.0103 | 0.0284 | 0.0715 | 0.0368 | 2.90 |
| F a | 0.3060 | 0.9809 | 0.4640 | 0.0106 | 0.0186 | 0.0257 | 0.0183 | 1.44 |
| F a | 0.5467 | 0.1109 | 0.8935 | 0.0105 | 0.0231 | 0.0433 | 0.0256 | 2.02 |
| F a | 0.2350 | 0.4977 | 0.7012 | 0.0128 | 0.0299 | 0.0625 | 0.0351 | 2.77 |
| F a | 0.9945 | 0.5837 | 0.7540 | 0.0107 | 0.0186 | 0.0253 | 0.0182 | 1.44 |
| F a | 0.0533 | 0.6779 | 0.2724 | 0.0106 | 0.0246 | 0.0380 | 0.0244 | 1.93 |
| F a | 0.5997 | 0.7485 | 0.1526 | 0.0104 | 0.0352 | 0.0464 | 0.0307 | 2.42 |
| F a | 0.3738 | 0.7138 | 0.3865 | 0.0097 | 0.0160 | 0.0270 | 0.0175 | 1.38 |
| K a | 0.2858 | 0.3183 | 0.8600 | 0.0124 | 0.0345 | 0.0629 | 0.0366 | 2.89 |
| K a | 0.4174 | 0.1532 | 0.3292 | 0.0160 | 0.0175 | 0.0820 | 0.0385 | 3.04 |
| K a | 0.3027 | 0.8282 | 0.8908 | 0.0161 | 0.0176 | 0.0795 | 0.0377 | 2.98 |
| K a | 0.9367 | 0.1658 | 0.3584 | 0.0121 | 0.0336 | 0.0641 | 0.0366 | 2.89 |
| Ca a | 0.5282 | 0.9496 | 0.6467 | 0.0091 | 0.0137 | 0.0146 | 0.0125 | 0.98 |
| Ca a | 0.7720 | 0.6767 | 0.0469 | 0.0107 | 0.0152 | 0.0187 | 0.0149 | 1.18 |
| Ca a | 0.1058 | 0.4660 | 0.1689 | 0.0116 | 0.0136 | 0.0195 | 0.0149 | 1.17 |
| Ca a | 0.7802 | 0.6236 | 0.5719 | 0.0091 | 0.0127 | 0.0156 | 0.0125 | 0.98 |
| Ge a | 0.9462 | 0.9621 | 0.9446 | 0.0092 | 0.0119 | 0.0138 | 0.0116 | 0.92 |
| Ge a | 0.3659 | 0.4977 | 0.6079 | 0.0103 | 0.0119 | 0.0201 | 0.0141 | 1.11 |
| Ge a | 0.6267 | 0.2585 | 0.1098 | 0.0095 | 0.0102 | 0.0156 | 0.0117 | 0.93 |
| Ge a | 0.8737 | 0.3935 | 0.7554 | 0.0086 | 0.0101 | 0.0131 | 0.0106 | 0.84 |
| Ge a | 0.1139 | 0.8585 | 0.4619 | 0.0087 | 0.0099 | 0.0132 | 0.0106 | 0.84 |
| Ge a | 0.4920 | 0.7401 | 0.2720 | 0.0090 | 0.0108 | 0.0153 | 0.0117 | 0.92 |

| T (K) | Mean U of F | Mean U of K | Mean U of Ca | Mean U of Ge |
| --- | --- | --- | --- | --- |
| 0 | 0.0049 | 0.0050 | 0.0026 | 0.0016 |
| 100 | 0.0102 | 0.0133 | 0.0053 | 0.0043 |
| 200 | 0.0181 | 0.0252 | 0.0094 | 0.0079 |
| 300 | 0.0264 | 0.0374 | 0.0137 | 0.0117 |
| 400 | 0.0349 | 0.0496 | 0.0180 | 0.0155 |
| 600 | 0.0519 | 0.0742 | 0.0268 | 0.0232 |
| 900 | 0.0775 | 0.1111 | 0.0401 | 0.0347 |

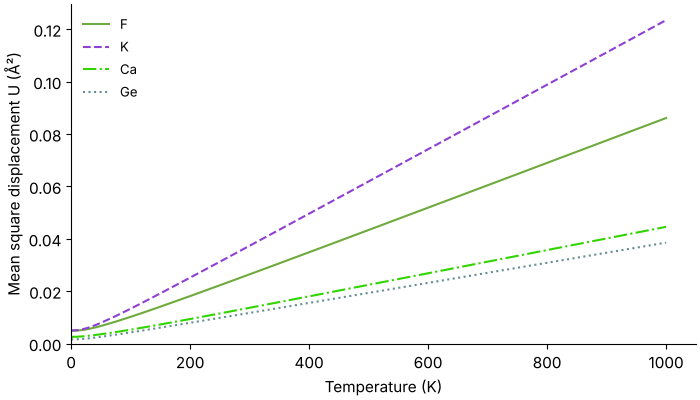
The harmonic mean square displacement along one direction in S55, averaged over directions and over each element's atoms. What remains at 0 K is zero-point motion.

#### The strongest X-ray line, worked through

For 2 −2 1, d = 3.5385 Å, so 2θ = 25.15° and sin θ/λ = 0.1413 per Å. Each element's sum is over its atoms in the calculated cell of 50, and holds their phases and thermal factors.

| Element | f (electrons) | Sum, real part | Imaginary part |
| --- | --- | --- | --- |
| F | 7.70 | 1.357 | −2.158 |
| K | 15.51 | 2.078 | −2.931 |
| Ca | 15.98 | 0.214 | −0.292 |
| Ge | 27.85 | 1.761 | −2.596 |

Adding f times each sum gives |F| = 168.5 electrons. The line's strength is |F|² times the number of equivalent reflections, 2, times the Lorentz and polarisation factor (1 + cos²2θ)/(sin²θ·cos θ) = 39.3. Neutrons have the same form without the factor 1 + cos²2θ.

#### Lines

From 2θ = 3.1° to 70°, 528 distinct reflections reach 1% of the strongest for X-rays or for neutrons. These are the 150 strongest. Reflections that overlap are listed apart.

| h k l | d (Å) | 2θ (°) | Equivalents | X-ray F (electrons) | X-ray strength (strongest = 100) | Neutron F (fm) | Neutron strength (strongest = 100) |
| --- | --- | --- | --- | --- | --- | --- | --- |
| 0 1 0 | 8.0002 | 11.05 | 2 | 40.8 | 31.7 | 21.5 | 44.5 |
| 1 0 −1 | 7.9750 | 11.09 | 2 | 40.4 | 30.9 | 21.4 | 43.5 |
| 1 0 0 | 7.8739 | 11.23 | 2 | 16.1 | 4.8 | 11.0 | 11.2 |
| 0 1 −1 | 7.8610 | 11.25 | 2 | 16.7 | 5.1 | 11.3 | 11.7 |
| 1 1 −1 | 5.5495 | 15.96 | 2 | 45.0 | 18.3 | 18.7 | 16.2 |
| 0 1 1 | 4.6486 | 19.08 | 2 | 83.3 | 43.4 | 37.9 | 47.0 |
| 1 −2 0 | 4.6481 | 19.08 | 2 | 94.3 | 55.7 | 42.3 | 58.5 |
| −2 1 1 | 4.6409 | 19.11 | 2 | 94.7 | 56.0 | 42.4 | 58.6 |
| 1 0 −2 | 4.6361 | 19.13 | 2 | 85.0 | 45.0 | 38.5 | 48.3 |
| 1 0 1 | 4.5765 | 19.38 | 2 | 99.9 | 60.5 | 45.8 | 66.5 |
| 2 −1 0 | 4.5738 | 19.39 | 2 | 93.5 | 52.9 | 41.5 | 54.5 |
| 1 −2 1 | 4.5735 | 19.39 | 2 | 92.0 | 51.2 | 40.9 | 53.0 |
| 1 1 0 | 4.5680 | 19.42 | 2 | 56.1 | 19.0 | 27.3 | 23.5 |
| 0 1 −2 | 4.5667 | 19.42 | 2 | 99.8 | 60.1 | 45.8 | 66.1 |
| 0 2 −1 | 4.5640 | 19.43 | 2 | 101.0 | 61.5 | 43.0 | 58.2 |
| 2 0 −1 | 4.5596 | 19.45 | 2 | 100.0 | 60.1 | 42.5 | 56.9 |
| 1 1 −2 | 4.5536 | 19.48 | 2 | 54.8 | 18.0 | 26.8 | 22.6 |
| 0 2 0 | 4.0001 | 22.21 | 2 | 68.5 | 21.5 | 27.0 | 17.7 |
| 2 0 −2 | 3.9875 | 22.28 | 2 | 69.7 | 22.1 | 27.3 | 18.0 |
| 2 0 0 | 3.9369 | 22.57 | 2 | 51.1 | 11.5 | 11.3 | 3.0 |
| 0 2 −2 | 3.9305 | 22.60 | 2 | 49.9 | 11.0 | 10.9 | 2.8 |
| −1 2 1 | 3.6281 | 24.52 | 2 | 130.2 | 63.0 | 42.0 | 35.5 |
| −2 2 1 | 3.6272 | 24.52 | 2 | 147.5 | 80.8 | 37.5 | 28.2 |
| −1 1 2 | 3.6256 | 24.53 | 2 | 129.8 | 62.5 | 46.3 | 43.0 |
| −2 1 2 | 3.6210 | 24.57 | 2 | 128.2 | 60.8 | 41.2 | 33.9 |
| 2 −2 1 | 3.5385 | 25.15 | 2 | 168.5 | 100.0 | 55.0 | 57.8 |
| 1 −1 2 | 3.5370 | 25.16 | 2 | 104.7 | 38.6 | 41.7 | 33.2 |
| 2 −1 1 | 3.5271 | 25.23 | 2 | 127.5 | 56.9 | 37.9 | 27.3 |
| 1 2 −1 | 3.5253 | 25.24 | 2 | 116.5 | 47.4 | 39.6 | 29.9 |
| 1 −2 2 | 3.5236 | 25.25 | 2 | 128.5 | 57.7 | 37.8 | 27.2 |
| 2 1 −2 | 3.5188 | 25.29 | 2 | 117.3 | 47.9 | 39.9 | 30.2 |
| 2 1 −1 | 3.5133 | 25.33 | 2 | 131.6 | 60.1 | 37.4 | 26.5 |
| 1 2 −2 | 3.5098 | 25.36 | 2 | 132.2 | 60.5 | 37.5 | 26.4 |
| 0 1 2 | 3.0410 | 29.35 | 2 | 88.6 | 19.9 | 12.8 | 2.3 |
| 0 2 1 | 3.0402 | 29.35 | 2 | 111.9 | 31.8 | 27.8 | 11.0 |
| 1 −3 0 | 3.0396 | 29.36 | 2 | 68.0 | 11.7 | 19.4 | 5.3 |
| 1 0 −3 | 3.0353 | 29.40 | 2 | 88.4 | 19.8 | 13.0 | 2.4 |
| −3 1 2 | 3.0328 | 29.43 | 2 | 67.8 | 11.6 | 19.2 | 5.2 |
| 2 0 −3 | 3.0304 | 29.45 | 2 | 111.6 | 31.4 | 27.8 | 11.0 |
| 1 0 2 | 3.0073 | 29.68 | 2 | 70.8 | 12.4 | 8.7 | 1.1 |
| 0 1 −3 | 3.0025 | 29.73 | 2 | 71.5 | 12.6 | 8.9 | 1.1 |
| 1 2 0 | 3.0020 | 29.74 | 2 | 83.9 | 17.4 | 22.1 | 6.8 |
| 0 3 −1 | 3.0004 | 29.75 | 2 | 77.9 | 15.0 | 19.6 | 5.3 |
| 3 0 −2 | 2.9945 | 29.81 | 2 | 77.9 | 14.9 | 18.8 | 4.9 |
| 2 1 −3 | 2.9918 | 29.84 | 2 | 82.4 | 16.7 | 21.5 | 6.4 |
| 2 0 1 | 2.9861 | 29.90 | 2 | 85.8 | 17.9 | 18.2 | 4.6 |
| 3 −1 0 | 2.9844 | 29.92 | 2 | 93.5 | 21.3 | 19.5 | 5.2 |
| 1 −3 2 | 2.9828 | 29.93 | 2 | 93.2 | 21.2 | 19.4 | 5.2 |
| 0 2 −3 | 2.9793 | 29.97 | 2 | 85.1 | 17.6 | 18.1 | 4.5 |
| 3 0 −1 | 2.9783 | 29.98 | 2 | 89.3 | 19.3 | 22.3 | 6.8 |
| 0 3 −2 | 2.9780 | 29.98 | 2 | 88.6 | 19.0 | 22.2 | 6.7 |
| −1 2 2 | 2.7030 | 33.12 | 2 | 42.9 | 3.6 | 30.4 | 10.5 |
| 0 0 3 | 2.6684 | 33.56 | 2 | 30.0 | 1.7 | 39.5 | 17.3 |
| −3 3 1 | 2.5569 | 35.07 | 2 | 1.0 | 0.0 | 55.9 | 31.9 |
| −1 3 1 | 2.5568 | 35.07 | 2 | 91.0 | 14.3 | 41.3 | 17.4 |
| −3 1 3 | 2.5502 | 35.16 | 2 | 91.0 | 14.2 | 40.7 | 16.9 |
| 3 −3 1 | 2.5098 | 35.75 | 2 | 85.0 | 12.0 | 17.0 | 2.9 |
| 1 2 1 | 2.4065 | 37.34 | 2 | 52.5 | 4.1 | 41.3 | 15.5 |
| 1 −4 1 | 2.4052 | 37.36 | 2 | 83.9 | 10.6 | 33.9 | 10.5 |
| −4 1 2 | 2.4012 | 37.42 | 2 | 83.1 | 10.3 | 34.9 | 11.1 |
| 2 1 −4 | 2.3981 | 37.47 | 2 | 50.8 | 3.9 | 41.4 | 15.6 |
| 2 0 2 | 2.2882 | 39.34 | 2 | 81.7 | 9.0 | 36.2 | 10.9 |
| 0 4 −2 | 2.2820 | 39.46 | 2 | 65.8 | 5.8 | 42.3 | 14.7 |
| 4 0 −2 | 2.2798 | 39.50 | 2 | 68.0 | 6.2 | 42.5 | 14.8 |
| 3 −4 0 | 2.2299 | 40.42 | 2 | 53.8 | 3.7 | 50.3 | 20.0 |
| −4 3 1 | 2.2286 | 40.44 | 2 | 53.8 | 3.6 | 50.6 | 20.2 |
| 1 −4 0 | 2.2281 | 40.45 | 2 | 66.2 | 5.5 | 37.4 | 11.0 |
| −4 1 3 | 2.2224 | 40.56 | 2 | 68.8 | 5.9 | 39.3 | 12.1 |
| 3 −4 1 | 2.2110 | 40.78 | 2 | 56.1 | 3.9 | 38.2 | 11.4 |
| 4 −3 0 | 2.2105 | 40.79 | 2 | 54.9 | 3.7 | 39.4 | 12.0 |
| 1 3 0 | 2.2072 | 40.85 | 2 | 138.5 | 23.7 | 81.6 | 51.6 |
| 3 1 −4 | 2.1998 | 41.00 | 2 | 140.8 | 24.3 | 83.5 | 53.7 |
| 3 −3 2 | 2.1902 | 41.18 | 2 | 159.3 | 30.8 | 114.4 | 100.0 |
| 2 −2 3 | 2.1897 | 41.19 | 2 | 52.1 | 3.3 | 44.9 | 15.4 |
| 3 −2 2 | 2.1877 | 41.23 | 2 | 71.2 | 6.1 | 44.4 | 15.0 |
| 4 −1 0 | 2.1873 | 41.24 | 2 | 71.5 | 6.2 | 50.8 | 19.7 |
| 2 −3 3 | 2.1863 | 41.26 | 2 | 70.3 | 6.0 | 43.5 | 14.4 |
| 1 −4 3 | 2.1855 | 41.27 | 2 | 72.2 | 6.3 | 50.9 | 19.7 |
| 4 0 −1 | 2.1841 | 41.30 | 2 | 88.6 | 9.4 | 86.7 | 57.1 |
| 0 4 −3 | 2.1829 | 41.33 | 2 | 90.4 | 9.8 | 88.2 | 59.1 |
| −1 3 2 | 2.0901 | 43.25 | 2 | 94.0 | 9.6 | 46.3 | 15.0 |
| −1 2 3 | 2.0898 | 43.26 | 2 | 106.4 | 12.3 | 73.0 | 37.3 |
| −2 1 4 | 2.0871 | 43.32 | 2 | 107.6 | 12.5 | 73.3 | 37.5 |
| −3 1 4 | 2.0851 | 43.36 | 2 | 94.8 | 9.7 | 46.4 | 15.0 |
| 4 −3 1 | 2.0448 | 44.26 | 2 | 91.7 | 8.7 | 54.8 | 20.2 |
| 3 −4 2 | 2.0446 | 44.27 | 2 | 86.5 | 7.7 | 51.7 | 18.0 |
| 1 4 −2 | 2.0378 | 44.42 | 2 | 95.6 | 9.4 | 58.0 | 22.5 |
| 4 1 −3 | 2.0347 | 44.49 | 2 | 94.9 | 9.2 | 57.1 | 21.8 |
| 4 1 −2 | 2.0302 | 44.60 | 2 | 91.1 | 8.4 | 59.6 | 23.6 |
| 1 4 −3 | 2.0301 | 44.60 | 2 | 89.1 | 8.0 | 57.3 | 21.8 |
| 0 4 0 | 2.0001 | 45.30 | 2 | 114.9 | 12.9 | 82.8 | 44.3 |
| 4 0 −4 | 1.9938 | 45.46 | 2 | 112.4 | 12.3 | 81.5 | 42.7 |
| −1 4 1 | 1.9566 | 46.37 | 2 | 80.7 | 6.0 | 45.9 | 13.1 |
| −1 1 4 | 1.9559 | 46.39 | 2 | 51.9 | 2.5 | 52.5 | 17.1 |
| −4 1 4 | 1.9511 | 46.51 | 2 | 80.0 | 5.9 | 45.9 | 13.0 |
| 2 −5 1 | 1.9396 | 46.80 | 2 | 58.5 | 3.1 | 46.9 | 13.5 |
| −5 2 2 | 1.9370 | 46.87 | 2 | 59.0 | 3.1 | 46.8 | 13.3 |
| 1 −1 4 | 1.9276 | 47.11 | 2 | 70.1 | 4.4 | 54.9 | 18.2 |
| 1 4 −1 | 1.9238 | 47.21 | 2 | 123.9 | 13.7 | 70.1 | 29.6 |
| 4 1 −4 | 1.9185 | 47.34 | 2 | 123.6 | 13.5 | 69.7 | 29.1 |
| −2 3 3 | 1.8637 | 48.83 | 2 | 176.8 | 25.8 | 91.2 | 47.3 |
| −3 2 4 | 1.8616 | 48.89 | 2 | 177.8 | 26.0 | 91.6 | 47.6 |
| 3 3 −3 | 1.8498 | 49.22 | 2 | 79.1 | 5.1 | 53.5 | 16.1 |
| 2 −5 0 | 1.8461 | 49.32 | 2 | 101.3 | 8.3 | 53.5 | 16.0 |
| −5 2 3 | 1.8425 | 49.43 | 2 | 101.7 | 8.3 | 52.8 | 15.5 |
| 5 −2 0 | 1.8136 | 50.27 | 2 | 148.3 | 17.0 | 68.8 | 25.7 |
| 2 −5 3 | 1.8130 | 50.29 | 2 | 145.6 | 16.4 | 66.9 | 24.3 |
| 3 −2 3 | 1.8110 | 50.35 | 2 | 175.1 | 23.6 | 97.1 | 51.0 |
| 2 −3 4 | 1.8097 | 50.38 | 2 | 172.5 | 22.9 | 96.6 | 50.4 |
| 2 4 −3 | 1.8028 | 50.59 | 2 | 116.9 | 10.4 | 65.8 | 23.2 |
| 4 2 −3 | 1.8020 | 50.61 | 2 | 114.1 | 9.9 | 64.2 | 22.1 |
| 4 −4 2 | 1.7692 | 51.62 | 2 | 143.9 | 15.0 | 67.2 | 23.4 |
| 2 4 −2 | 1.7626 | 51.83 | 2 | 82.7 | 4.9 | 48.9 | 12.3 |
| 4 2 −4 | 1.7594 | 51.93 | 2 | 84.7 | 5.1 | 50.0 | 12.8 |
| 1 −5 0 | 1.7517 | 52.17 | 2 | 96.9 | 6.7 | 53.4 | 14.5 |
| −5 1 4 | 1.7470 | 52.33 | 2 | 95.8 | 6.5 | 52.3 | 13.8 |
| 1 0 4 | 1.7412 | 52.52 | 2 | 111.4 | 8.7 | 49.4 | 12.3 |
| 0 1 −5 | 1.7394 | 52.57 | 2 | 112.7 | 8.9 | 49.1 | 12.1 |
| 1 4 0 | 1.7387 | 52.60 | 2 | 120.8 | 10.2 | 60.3 | 18.3 |
| 4 1 −5 | 1.7328 | 52.79 | 2 | 123.0 | 10.5 | 61.3 | 18.8 |
| 3 −1 3 | 1.6862 | 54.36 | 2 | 85.1 | 4.7 | 54.2 | 14.0 |
| 1 −3 5 | 1.6838 | 54.45 | 2 | 87.6 | 4.9 | 55.3 | 14.5 |
| 2 −6 2 | 1.6247 | 56.60 | 2 | 102.7 | 6.2 | 50.8 | 11.5 |
| −6 2 2 | 1.6231 | 56.66 | 2 | 103.8 | 6.3 | 51.0 | 11.6 |
| −1 5 1 | 1.5797 | 58.37 | 2 | 143.5 | 11.3 | 89.5 | 34.2 |
| −1 1 5 | 1.5794 | 58.38 | 2 | 85.0 | 4.0 | 62.2 | 16.5 |
| 4 −3 3 | 1.5776 | 58.46 | 2 | 65.2 | 2.3 | 65.3 | 18.1 |
| 3 −4 4 | 1.5768 | 58.48 | 2 | 64.5 | 2.3 | 65.1 | 18.0 |
| −5 1 5 | 1.5751 | 58.56 | 2 | 147.4 | 11.9 | 91.7 | 35.7 |
| −3 5 2 | 1.5617 | 59.11 | 2 | 94.1 | 4.7 | 50.8 | 10.8 |
| −5 3 4 | 1.5593 | 59.21 | 2 | 95.0 | 4.8 | 51.2 | 10.9 |
| 4 −6 1 | 1.5397 | 60.04 | 2 | 128.4 | 8.5 | 53.0 | 11.5 |
| −6 4 1 | 1.5389 | 60.07 | 2 | 130.4 | 8.8 | 52.9 | 11.4 |
| 1 −6 1 | 1.5377 | 60.12 | 2 | 91.4 | 4.3 | 51.0 | 10.6 |
| −6 1 4 | 1.5342 | 60.28 | 2 | 92.8 | 4.4 | 52.0 | 11.0 |
| 6 −3 0 | 1.5246 | 60.70 | 2 | 81.8 | 3.4 | 54.0 | 11.7 |
| 3 −6 3 | 1.5245 | 60.70 | 2 | 83.4 | 3.5 | 55.1 | 12.2 |
| 5 −3 2 | 1.5187 | 60.96 | 2 | 103.7 | 5.4 | 70.6 | 19.9 |
| 3 −5 4 | 1.5178 | 61.00 | 2 | 101.2 | 5.1 | 68.2 | 18.5 |
| 3 4 −2 | 1.5159 | 61.08 | 2 | 139.5 | 9.7 | 79.6 | 25.2 |
| 4 3 −5 | 1.5128 | 61.22 | 2 | 138.1 | 9.4 | 79.7 | 25.2 |
| −2 2 5 | 1.5028 | 61.67 | 2 | 84.1 | 3.4 | 58.9 | 13.6 |
| −4 4 4 | 1.4380 | 64.78 | 2 | 103.0 | 4.6 | 66.9 | 16.3 |
| 4 4 −4 | 1.3874 | 67.45 | 2 | 144.0 | 8.3 | 105.1 | 38.1 |
| 3 2 2 | 1.3823 | 67.73 | 2 | 63.7 | 1.6 | 57.1 | 11.2 |
| 2 3 −7 | 1.3780 | 67.98 | 2 | 63.7 | 1.6 | 56.8 | 11.0 |
| 3 1 3 | 1.3621 | 68.88 | 2 | 94.6 | 3.4 | 66.3 | 14.7 |
| 1 3 −7 | 1.3585 | 69.09 | 2 | 96.3 | 3.5 | 67.4 | 15.2 |
| 5 3 −3 | 1.3469 | 69.77 | 2 | 80.2 | 2.4 | 59.9 | 11.8 |
| 3 5 −5 | 1.3458 | 69.83 | 2 | 78.7 | 2.3 | 59.8 | 11.8 |

### Limits

As a test, six supercells were drawn from the harmonic phonons' own distribution of displacements, with zero-point motion. This is the rms force that the harmonic constants miss in them, as a share of the whole, at the first of 100, 300 and 600 K where it passes 40%. The test's supercell is smaller than the phonons', and has harmonic constants of its own. A large share need not shift an element's mean frequency much.

| T (K) | All atoms of S55 | F | K | Ca | Ge |
| --- | --- | --- | --- | --- | --- |
| 300 | 39% | 42% | 71% | 43% | 26% |
| 600 | 55% | 57% | 81% | 62% | 36% |

Texture, absorption, anomalous scattering and diffuse scattering are left out. In S55 55% of the rms force at 600 K isn't harmonic, so its values at that temperature and above are rough. For K in S55 71% of the rms force isn't harmonic at 300 K, so that element's motion is rough from there. No separate long-range electric term is added to the phonons, so the splitting of longitudinal from transverse optical modes is missing at Γ and rough near it.

Relaxed in the learned potential, S55 has the same structure as S49, with no atom over 0.01 Å from its counterpart. So the thermal motion and expansion here are that one structure's, and can't tell those polymorphs apart.

## Local structure and the atoms' vibrations of polymorph S55

The phonons here are calculated in the learned interatomic potential that was used for the structure search.

Total scattering and X-ray absorption fine structure see distances between atoms, blurred by vibration. Neighbours tend to move together, so the blur is less than their separate motions would give. For two atoms joined by the unit vector d, the mean square relative displacement is σ² = d·U₁·d + d·U₂·d − 2⟨(d·u₁)(d·u₂)⟩, where U is an atom's own mean square displacement and the last term is summed over all the phonons with their phases.

### Polymorph S55

The phonons are the learned potential's, from a supercell of 3050 atoms and a mesh of 6×6×6 wave vectors. Distances are those of its static structure, with no thermal expansion.

#### Near contacts

Each row is a set of contacts that symmetry makes equal, in the first shell of its two elements. Two elements are listed if their shortest distance is within 1.25 times the larger of their nearest-neighbour distances. A shell ends at the widest gap in their distances that begins within 1.35 times the shortest. σ² is in Å². The last column is the share of the two atoms' separate motion at 300 K that their moving together removes.

| Pair | Length (Å) | In the primitive cell | σ² at 20 K | σ² at 100 K | σ² at 200 K | σ² at 300 K | σ² at 450 K | σ² at 600 K | Correlation |
| --- | --- | --- | --- | --- | --- | --- | --- | --- | --- |
| K–F | 2.451 | 1 | 0.0039 | 0.0046 | 0.0065 | 0.0087 | 0.0123 | 0.0160 | 65% |
| K–F | 2.451 | 1 | 0.0039 | 0.0046 | 0.0065 | 0.0087 | 0.0123 | 0.0160 | 65% |
| K–F | 2.558 | 1 | 0.0048 | 0.0059 | 0.0085 | 0.0117 | 0.0167 | 0.0219 | 56% |
| K–F | 2.558 | 1 | 0.0048 | 0.0059 | 0.0085 | 0.0117 | 0.0167 | 0.0218 | 56% |
| K–F | 2.586 | 1 | 0.0053 | 0.0066 | 0.0099 | 0.0137 | 0.0198 | 0.0260 | 55% |
| K–F | 2.586 | 1 | 0.0053 | 0.0066 | 0.0099 | 0.0137 | 0.0198 | 0.0260 | 56% |
| K–F | 2.593 | 1 | 0.0056 | 0.0070 | 0.0107 | 0.0149 | 0.0215 | 0.0282 | 62% |
| K–F | 2.593 | 1 | 0.0056 | 0.0070 | 0.0107 | 0.0148 | 0.0215 | 0.0282 | 61% |
| K–F | 2.631 | 1 | 0.0056 | 0.0072 | 0.0110 | 0.0154 | 0.0223 | 0.0293 | 54% |
| K–F | 2.631 | 1 | 0.0056 | 0.0072 | 0.0110 | 0.0154 | 0.0223 | 0.0293 | 54% |
| K–F | 2.736 | 1 | 0.0079 | 0.0117 | 0.0196 | 0.0281 | 0.0414 | 0.0547 | 51% |
| K–F | 2.737 | 1 | 0.0079 | 0.0117 | 0.0196 | 0.0281 | 0.0414 | 0.0548 | 51% |
| K–F | 2.746 | 1 | 0.0080 | 0.0114 | 0.0189 | 0.0271 | 0.0397 | 0.0526 | 62% |
| K–F | 2.746 | 1 | 0.0080 | 0.0114 | 0.0189 | 0.0271 | 0.0398 | 0.0527 | 61% |
| K–F | 2.763 | 1 | 0.0076 | 0.0123 | 0.0210 | 0.0304 | 0.0447 | 0.0592 | 53% |
| K–F | 2.763 | 1 | 0.0076 | 0.0123 | 0.0211 | 0.0304 | 0.0448 | 0.0594 | 53% |
| K–F | 2.783 | 1 | 0.0077 | 0.0108 | 0.0176 | 0.0252 | 0.0369 | 0.0488 | 35% |
| K–F | 2.783 | 1 | 0.0077 | 0.0108 | 0.0176 | 0.0251 | 0.0369 | 0.0487 | 35% |
| K–F | 2.827 | 1 | 0.0113 | 0.0226 | 0.0413 | 0.0608 | 0.0903 | 0.1200 | 47% |
| K–F | 2.828 | 1 | 0.0113 | 0.0226 | 0.0412 | 0.0606 | 0.0900 | 0.1196 | 47% |
| K–F | 2.916 | 1 | 0.0122 | 0.0272 | 0.0504 | 0.0743 | 0.1106 | 0.1471 | 18% |
| K–F | 2.917 | 1 | 0.0123 | 0.0274 | 0.0508 | 0.0750 | 0.1117 | 0.1485 | 17% |
| K–F | 2.923 | 1 | 0.0087 | 0.0136 | 0.0231 | 0.0334 | 0.0493 | 0.0653 | 20% |
| K–F | 2.923 | 1 | 0.0087 | 0.0136 | 0.0231 | 0.0334 | 0.0493 | 0.0653 | 20% |
| K–F | 2.953 | 1 | 0.0117 | 0.0238 | 0.0435 | 0.0640 | 0.0951 | 0.1264 | 20% |
| K–F | 2.953 | 1 | 0.0117 | 0.0237 | 0.0434 | 0.0638 | 0.0949 | 0.1261 | 20% |
| K–F | 3.022 | 1 | 0.0126 | 0.0263 | 0.0484 | 0.0714 | 0.1062 | 0.1412 | 16% |
| K–F | 3.023 | 1 | 0.0126 | 0.0263 | 0.0484 | 0.0713 | 0.1061 | 0.1410 | 15% |
| K–F | 3.073 | 1 | 0.0136 | 0.0299 | 0.0556 | 0.0821 | 0.1223 | 0.1626 | 1% |
| K–F | 3.073 | 1 | 0.0136 | 0.0297 | 0.0553 | 0.0818 | 0.1218 | 0.1620 | 2% |
| Ca–F | 2.245 | 1 | 0.0036 | 0.0042 | 0.0056 | 0.0073 | 0.0101 | 0.0131 | 76% |
| Ca–F | 2.245 | 1 | 0.0036 | 0.0042 | 0.0056 | 0.0073 | 0.0102 | 0.0132 | 76% |
| Ca–F | 2.246 | 1 | 0.0034 | 0.0039 | 0.0050 | 0.0065 | 0.0090 | 0.0117 | 72% |
| Ca–F | 2.246 | 1 | 0.0034 | 0.0039 | 0.0050 | 0.0065 | 0.0091 | 0.0117 | 71% |
| Ca–F | 2.255 | 1 | 0.0037 | 0.0042 | 0.0055 | 0.0072 | 0.0100 | 0.0129 | 78% |
| Ca–F | 2.255 | 1 | 0.0037 | 0.0042 | 0.0055 | 0.0072 | 0.0100 | 0.0129 | 79% |
| Ca–F | 2.258 | 1 | 0.0035 | 0.0040 | 0.0053 | 0.0069 | 0.0096 | 0.0125 | 74% |
| Ca–F | 2.258 | 1 | 0.0035 | 0.0040 | 0.0053 | 0.0070 | 0.0097 | 0.0125 | 74% |
| Ca–F | 2.303 | 1 | 0.0042 | 0.0049 | 0.0066 | 0.0088 | 0.0125 | 0.0162 | 78% |
| Ca–F | 2.304 | 1 | 0.0042 | 0.0049 | 0.0066 | 0.0089 | 0.0125 | 0.0163 | 78% |
| Ca–F | 2.318 | 1 | 0.0039 | 0.0047 | 0.0065 | 0.0087 | 0.0123 | 0.0160 | 64% |
| Ca–F | 2.318 | 1 | 0.0039 | 0.0047 | 0.0065 | 0.0087 | 0.0123 | 0.0160 | 64% |
| Ca–F | 2.319 | 1 | 0.0042 | 0.0046 | 0.0061 | 0.0081 | 0.0113 | 0.0146 | 66% |
| Ca–F | 2.319 | 1 | 0.0041 | 0.0046 | 0.0061 | 0.0080 | 0.0113 | 0.0146 | 66% |
| Ca–F | 2.349 | 1 | 0.0047 | 0.0055 | 0.0077 | 0.0104 | 0.0148 | 0.0193 | 67% |
| Ca–F | 2.349 | 1 | 0.0047 | 0.0055 | 0.0077 | 0.0104 | 0.0148 | 0.0193 | 67% |
| Ca–F | 2.359 | 1 | 0.0044 | 0.0054 | 0.0079 | 0.0107 | 0.0153 | 0.0200 | 63% |
| Ca–F | 2.359 | 1 | 0.0044 | 0.0054 | 0.0079 | 0.0107 | 0.0153 | 0.0201 | 63% |
| Ca–F | 2.363 | 1 | 0.0045 | 0.0056 | 0.0081 | 0.0111 | 0.0158 | 0.0207 | 60% |
| Ca–F | 2.363 | 1 | 0.0045 | 0.0055 | 0.0081 | 0.0110 | 0.0158 | 0.0207 | 59% |
| Ca–F | 2.394 | 1 | 0.0050 | 0.0068 | 0.0105 | 0.0146 | 0.0211 | 0.0277 | 53% |
| Ca–F | 2.395 | 1 | 0.0050 | 0.0068 | 0.0105 | 0.0146 | 0.0211 | 0.0278 | 51% |
| Ca–F | 2.414 | 1 | 0.0054 | 0.0071 | 0.0108 | 0.0150 | 0.0217 | 0.0285 | 47% |
| Ca–F | 2.414 | 1 | 0.0054 | 0.0071 | 0.0108 | 0.0151 | 0.0218 | 0.0286 | 48% |
| Ca–F | 2.442 | 1 | 0.0058 | 0.0072 | 0.0108 | 0.0150 | 0.0217 | 0.0285 | 50% |
| Ca–F | 2.442 | 1 | 0.0057 | 0.0072 | 0.0108 | 0.0150 | 0.0217 | 0.0285 | 51% |
| Ca–F | 2.482 | 1 | 0.0068 | 0.0096 | 0.0155 | 0.0221 | 0.0323 | 0.0426 | 40% |
| Ca–F | 2.482 | 1 | 0.0068 | 0.0096 | 0.0155 | 0.0220 | 0.0322 | 0.0425 | 42% |
| Ca–F | 2.590 | 1 | 0.0097 | 0.0175 | 0.0310 | 0.0453 | 0.0671 | 0.0890 | 6% |
| Ca–F | 2.591 | 1 | 0.0097 | 0.0176 | 0.0312 | 0.0456 | 0.0675 | 0.0896 | 6% |
| Ge–F | 1.737 | 1 | 0.0016 | 0.0017 | 0.0017 | 0.0018 | 0.0022 | 0.0026 | 92% |
| Ge–F | 1.737 | 1 | 0.0016 | 0.0017 | 0.0017 | 0.0018 | 0.0022 | 0.0026 | 92% |
| Ge–F | 1.760 | 1 | 0.0018 | 0.0018 | 0.0019 | 0.0020 | 0.0025 | 0.0030 | 92% |
| Ge–F | 1.760 | 1 | 0.0018 | 0.0018 | 0.0019 | 0.0020 | 0.0025 | 0.0030 | 92% |
| Ge–F | 1.767 | 1 | 0.0018 | 0.0018 | 0.0019 | 0.0021 | 0.0025 | 0.0030 | 93% |
| Ge–F | 1.767 | 1 | 0.0018 | 0.0018 | 0.0019 | 0.0021 | 0.0025 | 0.0030 | 93% |
| Ge–F | 1.769 | 1 | 0.0018 | 0.0019 | 0.0020 | 0.0022 | 0.0027 | 0.0032 | 92% |
| Ge–F | 1.769 | 1 | 0.0018 | 0.0019 | 0.0020 | 0.0022 | 0.0027 | 0.0033 | 92% |
| Ge–F | 1.775 | 1 | 0.0018 | 0.0018 | 0.0019 | 0.0021 | 0.0026 | 0.0031 | 90% |
| Ge–F | 1.775 | 1 | 0.0018 | 0.0018 | 0.0019 | 0.0021 | 0.0026 | 0.0031 | 89% |
| Ge–F | 1.778 | 1 | 0.0019 | 0.0019 | 0.0020 | 0.0022 | 0.0027 | 0.0033 | 90% |
| Ge–F | 1.778 | 1 | 0.0019 | 0.0019 | 0.0020 | 0.0022 | 0.0027 | 0.0033 | 91% |
| Ge–F | 1.780 | 1 | 0.0019 | 0.0019 | 0.0020 | 0.0022 | 0.0027 | 0.0033 | 91% |
| Ge–F | 1.780 | 1 | 0.0019 | 0.0019 | 0.0020 | 0.0022 | 0.0027 | 0.0033 | 91% |
| Ge–F | 1.791 | 1 | 0.0020 | 0.0020 | 0.0021 | 0.0023 | 0.0028 | 0.0035 | 89% |
| Ge–F | 1.791 | 1 | 0.0019 | 0.0019 | 0.0020 | 0.0023 | 0.0028 | 0.0034 | 90% |
| Ge–F | 1.791 | 1 | 0.0019 | 0.0019 | 0.0020 | 0.0023 | 0.0028 | 0.0034 | 90% |
| Ge–F | 1.791 | 1 | 0.0020 | 0.0020 | 0.0021 | 0.0023 | 0.0028 | 0.0035 | 89% |
| Ge–F | 1.792 | 1 | 0.0020 | 0.0020 | 0.0021 | 0.0024 | 0.0030 | 0.0037 | 92% |
| Ge–F | 1.792 | 1 | 0.0020 | 0.0020 | 0.0021 | 0.0024 | 0.0030 | 0.0037 | 92% |
| Ge–F | 1.793 | 1 | 0.0020 | 0.0020 | 0.0021 | 0.0024 | 0.0030 | 0.0036 | 91% |
| Ge–F | 1.793 | 1 | 0.0020 | 0.0020 | 0.0021 | 0.0024 | 0.0030 | 0.0036 | 91% |
| Ge–F | 1.799 | 1 | 0.0020 | 0.0020 | 0.0021 | 0.0024 | 0.0029 | 0.0036 | 89% |
| Ge–F | 1.799 | 1 | 0.0020 | 0.0020 | 0.0021 | 0.0024 | 0.0029 | 0.0036 | 89% |
| Ge–F | 1.799 | 1 | 0.0020 | 0.0020 | 0.0022 | 0.0024 | 0.0030 | 0.0037 | 91% |
| Ge–F | 1.799 | 1 | 0.0020 | 0.0020 | 0.0022 | 0.0025 | 0.0031 | 0.0039 | 88% |
| Ge–F | 1.799 | 1 | 0.0020 | 0.0020 | 0.0022 | 0.0024 | 0.0030 | 0.0037 | 90% |
| Ge–F | 1.799 | 1 | 0.0020 | 0.0020 | 0.0022 | 0.0025 | 0.0031 | 0.0039 | 88% |
| Ge–F | 1.801 | 1 | 0.0020 | 0.0020 | 0.0022 | 0.0024 | 0.0030 | 0.0037 | 89% |
| Ge–F | 1.801 | 1 | 0.0020 | 0.0020 | 0.0022 | 0.0024 | 0.0030 | 0.0037 | 89% |
| Ge–F | 1.802 | 1 | 0.0020 | 0.0021 | 0.0022 | 0.0025 | 0.0030 | 0.0037 | 89% |
| Ge–F | 1.802 | 1 | 0.0020 | 0.0021 | 0.0022 | 0.0025 | 0.0030 | 0.0037 | 89% |
| Ge–F | 1.814 | 1 | 0.0021 | 0.0021 | 0.0023 | 0.0026 | 0.0033 | 0.0040 | 89% |
| Ge–F | 1.814 | 1 | 0.0021 | 0.0021 | 0.0023 | 0.0026 | 0.0033 | 0.0040 | 89% |
| Ge–F | 1.835 | 1 | 0.0022 | 0.0022 | 0.0024 | 0.0028 | 0.0036 | 0.0044 | 86% |
| Ge–F | 1.835 | 1 | 0.0022 | 0.0022 | 0.0024 | 0.0028 | 0.0036 | 0.0044 | 87% |

Where a shell is narrow, a measurement sees its thermal σ² and the static variance of its lengths added together. By kind, and split at any gap of over 0.2 Å, these are:

| Pair | Contacts in the primitive cell | Mean length (Å) | Static variance (Å²) | Thermal σ² at 20 K (Å²) | At 300 K | Range of lengths (Å) | Range of σ² at 300 K |
| --- | --- | --- | --- | --- | --- | --- | --- |
| K–F | 30 | 2.771 | 0.0314 | 0.0084 | 0.0374 | 2.451 to 3.073 | 0.0087 to 0.0821 |
| Ca–F | 30 | 2.356 | 0.0089 | 0.0048 | 0.0132 | 2.245 to 2.591 | 0.0065 to 0.0456 |
| Ge–F | 36 | 1.788 | 0.0005 | 0.0019 | 0.0023 | 1.737 to 1.835 | 0.0018 to 0.0028 |

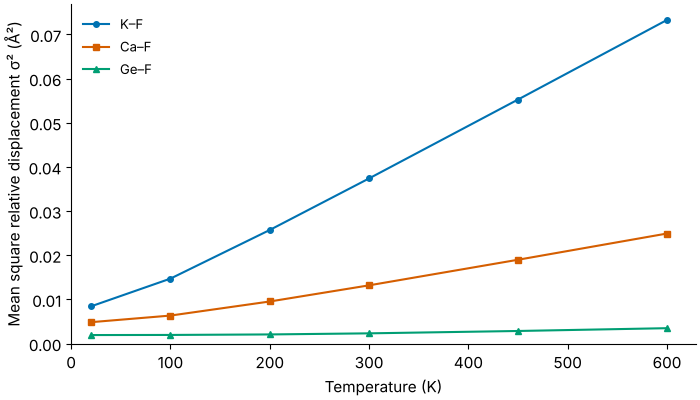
The mean σ² of each kind of near contact in S55. A stiff bond has a small value that rises slowly.

#### Pair distribution

Every pair within 13.5 Å adds a Gaussian of variance σ² at its distance. With ρᵢⱼ(r) the pairs of two elements per Å and per atom, each counted from both of its atoms, ρ the atoms per Å³ and w an element's weight, G(r) = Σ wᵢ·wⱼ·ρᵢⱼ(r)/(⟨w⟩²·r) − 4πr·ρ. Here ρ = 1/14.097. For X-rays w is taken as the atomic number, and for neutrons it is the natural element's scattering length in pymatgen's table. At 300 K, in 1/Å²:

| r (Å) | X-rays | neutrons |
| --- | --- | --- |
| 1.20 | −1.07 | −1.07 |
| 1.30 | −1.16 | −1.16 |
| 1.40 | −1.25 | −1.25 |
| 1.50 | −1.34 | −1.34 |
| 1.60 | −1.41 | −1.42 |
| 1.70 | 1.04 | 0.75 |
| 1.80 | 7.74 | 6.68 |
| 1.90 | −0.71 | −0.82 |
| 2.00 | −1.76 | −1.77 |
| 2.10 | −1.65 | −1.69 |
| 2.20 | −0.91 | −1.09 |
| 2.30 | −0.14 | −0.24 |
| 2.40 | 0.44 | 1.40 |
| 2.50 | 1.03 | 3.18 |
| 2.60 | 0.40 | 2.16 |
| 2.70 | −0.63 | 0.26 |
| 2.80 | −1.14 | −0.56 |
| 2.90 | −1.40 | −0.88 |
| 3.00 | −1.60 | −1.10 |
| 3.10 | −1.75 | −1.27 |
| 3.20 | −1.69 | −1.31 |
| 3.30 | −1.13 | −1.13 |
| 3.40 | −0.53 | −0.88 |
| 3.50 | −0.43 | −0.31 |
| 3.60 | −0.37 | −0.08 |
| 3.70 | −0.55 | −0.84 |
| 3.80 | −0.09 | −0.88 |
| 3.90 | 1.22 | −0.44 |
| 4.00 | 2.23 | 0.01 |
| 4.10 | 2.08 | 0.20 |
| 4.20 | 1.32 | 0.25 |
| 4.30 | 0.55 | 0.23 |
| 4.40 | 0.24 | 0.33 |
| 4.50 | 0.33 | 0.64 |
| 4.60 | 0.44 | 0.86 |
| 4.70 | 0.36 | 0.80 |
| 4.80 | 0.25 | 0.61 |
| 4.90 | 0.17 | 0.47 |
| 5.00 | 0.05 | 0.40 |
| 5.10 | 0.11 | 0.41 |
| 5.20 | 0.37 | 0.47 |
| 5.30 | 0.37 | 0.36 |
| 5.40 | 0.05 | 0.08 |
| 5.50 | −0.25 | −0.15 |
| 5.60 | −0.36 | −0.22 |
| 5.70 | −0.39 | −0.18 |
| 5.80 | −0.45 | −0.16 |
| 5.90 | −0.51 | −0.19 |
| 6.00 | −0.51 | −0.21 |
| 6.10 | −0.36 | −0.17 |
| 6.20 | −0.20 | −0.12 |
| 6.30 | −0.14 | −0.07 |
| 6.40 | −0.12 | −0.01 |
| 6.50 | −0.13 | 0.05 |
| 6.60 | −0.15 | 0.06 |
| 6.70 | −0.10 | 0.08 |
| 6.80 | −0.02 | 0.11 |
| 6.90 | −0.04 | 0.09 |
| 7.00 | −0.14 | 0.01 |
| 7.10 | −0.21 | −0.08 |
| 7.20 | −0.09 | −0.11 |
| 7.30 | 0.20 | −0.08 |
| 7.40 | 0.39 | −0.08 |
| 7.50 | 0.41 | −0.11 |
| 7.60 | 0.41 | −0.09 |
| 7.70 | 0.46 | −0.02 |
| 7.80 | 0.40 | −0.03 |
| 7.90 | 0.30 | −0.12 |
| 8.00 | 0.38 | −0.11 |

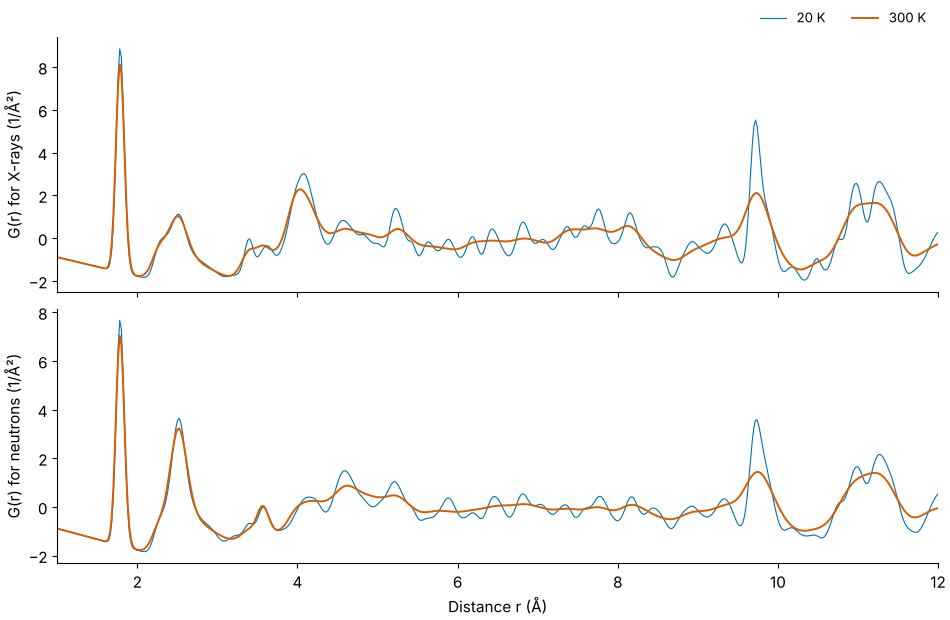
The reduced pair distribution function of S55 at 20 and 300 K, weighted for X-rays and for neutrons. The peaks' widths come from harmonic vibration alone, with no instrument's blur.

#### Kinetic energies and isotopes

An atom's kinetic energy K is half of its share of every mode's energy, and its mean force constant is its mass times its mean square angular frequency. K exceeds the classical 3kT/2 by an amount that, when hot, goes as the force constant over the mass, so among one element's sites the stiffest draws the heavy isotopes most. Modes too soft to count elsewhere are given their classical energy here. For a nominal isotope one unit heavier than the element's mean mass m, whether or not it has one, ln β = (K/kT − 3/2)/(m + 1), to first order in the mass. For the first site below at 300 K that is (48.849/25.852 − 1.5)/(19.00 + 1) = 19.48×10⁻³. Between two phases at equilibrium the difference of their 1000 ln β is the vibrational part of the fractionation, per thousand. In the heaviest elements the nucleus's size matters more.

| Element | Atoms | Nearest neighbour (Å) | K at 20 K (meV) | K at 300 K | K at 600 K | Force constant (N/m) | 1000 ln β at 300 K | At 600 K |
| --- | --- | --- | --- | --- | --- | --- | --- | --- |
| F | 1 | 1.799 | 31.411 | 48.849 | 82.942 | 166 | 19.48 | 5.21 |
| F | 1 | 1.792 | 30.811 | 48.451 | 82.723 | 160 | 18.71 | 5.00 |
| F | 1 | 1.801 | 29.618 | 48.108 | 82.548 | 154 | 18.05 | 4.83 |
| F | 1 | 1.799 | 31.407 | 48.848 | 82.941 | 166 | 19.48 | 5.21 |
| F | 1 | 1.769 | 30.305 | 48.870 | 83.010 | 169 | 19.52 | 5.27 |
| F | 1 | 1.778 | 30.670 | 49.051 | 83.112 | 172 | 19.87 | 5.37 |
| F | 1 | 1.760 | 30.338 | 48.945 | 83.058 | 171 | 19.67 | 5.32 |
| F | 1 | 1.793 | 31.385 | 48.862 | 82.955 | 167 | 19.50 | 5.22 |
| F | 1 | 1.814 | 30.150 | 48.163 | 82.563 | 155 | 18.15 | 4.84 |
| F | 1 | 1.799 | 28.992 | 47.716 | 82.327 | 147 | 17.29 | 4.61 |
| F | 1 | 1.775 | 31.181 | 49.321 | 83.272 | 178 | 20.39 | 5.53 |
| F | 1 | 1.799 | 31.041 | 48.835 | 82.955 | 167 | 19.45 | 5.22 |
| F | 1 | 1.778 | 30.668 | 49.051 | 83.112 | 172 | 19.87 | 5.37 |
| F | 1 | 1.760 | 30.335 | 48.943 | 83.057 | 171 | 19.66 | 5.32 |
| F | 1 | 1.793 | 31.391 | 48.865 | 82.957 | 167 | 19.51 | 5.22 |
| F | 1 | 1.769 | 30.303 | 48.871 | 83.011 | 169 | 19.52 | 5.28 |
| F | 1 | 1.791 | 28.925 | 47.885 | 82.434 | 151 | 17.61 | 4.72 |
| F | 1 | 1.835 | 33.062 | 49.224 | 83.101 | 171 | 20.21 | 5.36 |
| F | 1 | 1.775 | 31.187 | 49.324 | 83.274 | 178 | 20.40 | 5.53 |
| F | 1 | 1.737 | 31.444 | 49.959 | 83.692 | 192 | 21.63 | 5.93 |
| F | 1 | 1.780 | 30.499 | 48.590 | 82.821 | 163 | 18.98 | 5.09 |
| F | 1 | 1.792 | 30.808 | 48.450 | 82.722 | 160 | 18.71 | 5.00 |
| F | 1 | 1.767 | 30.820 | 48.993 | 83.069 | 171 | 19.76 | 5.33 |
| F | 1 | 1.791 | 32.478 | 49.407 | 83.255 | 176 | 20.56 | 5.51 |
| F | 1 | 1.791 | 32.472 | 49.404 | 83.253 | 176 | 20.55 | 5.51 |
| F | 1 | 1.799 | 28.991 | 47.716 | 82.326 | 147 | 17.29 | 4.61 |
| F | 1 | 1.814 | 30.149 | 48.163 | 82.563 | 155 | 18.15 | 4.84 |
| F | 1 | 1.780 | 30.498 | 48.590 | 82.821 | 163 | 18.98 | 5.09 |
| F | 1 | 1.737 | 31.448 | 49.961 | 83.693 | 192 | 21.63 | 5.94 |
| F | 1 | 1.802 | 31.062 | 48.466 | 82.721 | 159 | 18.74 | 4.99 |
| F | 1 | 1.801 | 29.618 | 48.109 | 82.548 | 154 | 18.05 | 4.83 |
| F | 1 | 1.767 | 30.816 | 48.991 | 83.067 | 171 | 19.75 | 5.33 |
| F | 1 | 1.802 | 31.069 | 48.469 | 82.723 | 159 | 18.74 | 5.00 |
| F | 1 | 1.799 | 31.040 | 48.836 | 82.956 | 167 | 19.46 | 5.22 |
| F | 1 | 1.791 | 28.905 | 47.877 | 82.430 | 151 | 17.60 | 4.71 |
| F | 1 | 1.835 | 33.057 | 49.221 | 83.099 | 171 | 20.20 | 5.36 |
| K | 1 | 2.451 | 11.225 | 40.149 | 78.252 | 43 | 1.32 | 0.34 |
| K | 1 | 2.586 | 10.982 | 40.028 | 78.188 | 39 | 1.21 | 0.31 |
| K | 1 | 2.586 | 10.976 | 40.027 | 78.188 | 39 | 1.20 | 0.30 |
| K | 1 | 2.451 | 11.226 | 40.149 | 78.251 | 43 | 1.32 | 0.34 |
| Ca | 1 | 2.246 | 21.058 | 43.013 | 79.731 | 140 | 3.99 | 1.02 |
| Ca | 1 | 2.245 | 19.980 | 42.654 | 79.544 | 127 | 3.65 | 0.94 |
| Ca | 1 | 2.245 | 19.975 | 42.653 | 79.544 | 127 | 3.65 | 0.94 |
| Ca | 1 | 2.246 | 21.058 | 43.013 | 79.731 | 139 | 3.99 | 1.02 |
| Ge | 1 | 1.760 | 30.149 | 49.099 | 83.146 | 664 | 5.42 | 1.47 |
| Ge | 1 | 1.767 | 29.920 | 48.866 | 83.004 | 646 | 5.30 | 1.43 |
| Ge | 1 | 1.780 | 29.833 | 48.755 | 82.930 | 636 | 5.24 | 1.41 |
| Ge | 1 | 1.737 | 30.553 | 49.179 | 83.191 | 669 | 5.46 | 1.48 |
| Ge | 1 | 1.737 | 30.549 | 49.176 | 83.189 | 669 | 5.46 | 1.48 |
| Ge | 1 | 1.760 | 30.146 | 49.098 | 83.145 | 663 | 5.42 | 1.47 |

### Limits

As a test, six supercells were drawn from the harmonic phonons' own distribution of displacements, with zero-point motion. This is the rms force that the harmonic constants miss in them, as a share of the whole, at the first of 100, 300 and 600 K where it passes 40%. The test's supercell is smaller than the phonons', and has harmonic constants of its own. A large share need not shift an element's mean frequency much.

| T (K) | All atoms of S55 | F | K | Ca | Ge |
| --- | --- | --- | --- | --- | --- |
| 300 | 39% | 42% | 71% | 43% | 26% |
| 600 | 55% | 57% | 81% | 62% | 36% |

The motion is harmonic, so the peaks are symmetric. These values have no error bar of their own. In S55 55% of the rms force at 600 K isn't harmonic, so its values at that temperature and above are rough. For K in S55 71% of the rms force isn't harmonic at 300 K, so that element's motion is rough from there. No separate long-range electric term is added to the phonons, so the splitting of longitudinal from transverse optical modes is missing at Γ and rough near it. The K–F shell has no clear end, as the next distance after 3.073 Å is 3.239 Å.

Relaxed in the learned potential, S55 has the same structure as S49, with no atom over 0.01 Å from its counterpart. So these values are that one structure's, and can't tell those polymorphs apart.

## Optical properties of K2Ca2Ge3F18 in polymorph S55

It is one ordered structure, in space group P1.

#### Set-up

The cell has 50 atoms, and these vectors in Å, which fix the axes x, y and z and all fractional coordinates: a₁ = (9.5940, 0.0012, -0.0008); a₂ = (-3.2102, 9.0437, -0.0019); a₃ = (-3.3858, -4.3726, 7.9588). The ground state is that of r²SCAN+rVV10 in VASP, at 600 eV on a 2×2×2 mesh, with 412 valence electrons.

```
       N       E                     dE             d eps       ncg     rms          rms(c)
DAV:   1    -0.421620265650E+03   -0.42162E+03   -0.92279E+00  6040   0.223E+01    0.318E+00
DAV:   2    -0.421641021647E+03   -0.20756E-01   -0.10094E+00  6792   0.611E+00    0.396E+00
DAV:   3    -0.421644067576E+03   -0.30459E-02   -0.88099E-02  7200   0.146E+00    0.359E+00
DAV:   4    -0.421636614068E+03    0.74535E-02   -0.24032E-02  6496   0.124E+00    0.183E+00
DAV:   5    -0.421634738185E+03    0.18759E-02   -0.23383E-02  6576   0.857E-01    0.951E-01
DAV:   6    -0.421635121037E+03   -0.38285E-03   -0.57626E-03  6888   0.406E-01    0.808E-01
DAV:   7    -0.421634998787E+03    0.12225E-03   -0.47289E-04  6216   0.262E-01    0.527E-01
DAV:   8    -0.421634810747E+03    0.18804E-03   -0.53696E-04  6272   0.316E-01    0.112E-01
DAV:   9    -0.421634796823E+03    0.13924E-04   -0.22288E-04  6256   0.114E-01    0.799E-02
DAV:  10    -0.421634785729E+03    0.11094E-04   -0.12016E-05  2976   0.330E-02
   1 F= -.42163479E+03 E0= -.42163479E+03  d E =-.320529E-26
```

Its density was then held while many empty bands were found on other meshes. ε₂ is the sum of the squared dipoles of all the vertical transitions at each energy, broadened by Gaussians of 0.1 eV, since tetrahedra need too much memory in so large a cell. This treats electrons and holes as independent, so it has no excitons, no local fields and no transitions that need a phonon. These are the optical run's main settings.

```
ENCUT = 600
NBANDS = 406
ISMEAR = 0
SIGMA = 0.1
METAGGA = R2SCAN
LUSE_VDW = True
BPARAM = 11.95
CPARAM = 0.0093
ICHARG = 11
LOPTICS = True
OMEGAMAX = 120
NEDOS = 12001
CSHIFT = 1e-06
```

#### Convergence

On the 2×2×2 mesh VASP's real part begins with the static tensor:

```
  frequency dependent      REAL DIELECTRIC FUNCTION (independent particle, no local field effects) density-density
     E(ev)        X           Y           Z
    0.000000    1.955328    1.958900    1.974951
```

On the 3×3×3 mesh VASP's real part begins with the static tensor:

```
  frequency dependent      REAL DIELECTRIC FUNCTION (independent particle, no local field effects) density-density
     E(ev)        X           Y           Z
    0.000000    1.955267    1.958832    1.974776
```

| Mesh | Distinct points | Bands | Complete to (eV) | Least direct gap (eV) | ε₁(0) along x | Along y | Along z | Mean |
| --- | --- | --- | --- | --- | --- | --- | --- | --- |
| 2×2×2 | 8 | 416 | 28.58 | 7.008 | 1.955 | 1.959 | 1.975 | 1.963 |
| 3×3×3 | 14 | 416 | 28.71 | 7.008 | 1.955 | 1.959 | 1.975 | 1.963 |

A run is complete up to its top band's lowest level, measured from the valence top. VASP rounds the number of bands up to suit its processors, so two meshes can have unlike numbers. The finer mesh is the one used from here on. As a check, the static limit was also summed directly from the dipoles at the mesh's points, as ε = 1 + (8π e²/V) Σ w r²/ΔE, where r² is the squared dipole as a mean over x, y and z, with e² = 14.400 eV Å, V = 690.45 Å³ and w each point's weight with its spins. That gives 1.963, against 1.963 from VASP. Up to 26 eV, where both runs are complete, this sum is 1.858 on the coarser mesh and 1.858 on the finer. The table shows how this sum and the oscillator strengths build up with the transitions' energy.

| Up to (eV) | ε₁(0) so far | Electrons' worth of strength |
| --- | --- | --- |
| 8 | 1.008 | 0.24 |
| 9 | 1.065 | 2.35 |
| 10 | 1.120 | 4.78 |
| 11 | 1.157 | 6.84 |
| 12 | 1.252 | 13.21 |
| 13 | 1.342 | 20.20 |
| 14 | 1.401 | 25.56 |
| 15 | 1.458 | 31.63 |
| 16 | 1.506 | 37.32 |
| 18 | 1.589 | 49.37 |
| 20 | 1.649 | 60.11 |
| 22 | 1.730 | 78.32 |
| 24 | 1.812 | 99.67 |
| 26 | 1.858 | 114.15 |
| 28 | 1.910 | 133.44 |
| 30 | 1.944 | 147.58 |
| all | 1.963 | 159.64 |

A complete set of bands would give about the cell's 412 electrons, so 252 are missing, all in transitions above 28.71 eV. One electron's strength at the energy ΔE adds (4π e² ħ²/mV)/ΔE² = 2.00 eV²/ΔE² to the static permittivity. So the permittivity here is too low, by at most 252 × 2.00/28.71² = 0.61, and by less as far as those transitions lie higher.

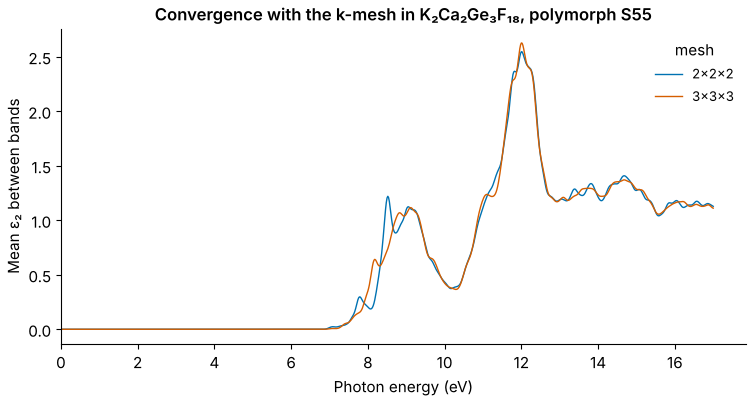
The mean ε₂ of transitions between bands on each k-mesh, as calculated, with no shift and no further smoothing.

#### The gap

The band edges were sought on the finer mesh and in a further run at the held density, at Γ and at the band edges' own points. These are VASP's levels in eV round the gap, where the edges and the least direct gap lie.

```
 k-point     2 :       0.3333    0.0000    0.0000
  band No.  band energies     occupation
    205      -1.7662      2.00000
    206      -1.6972      2.00000
    207       5.6586      0.00000
    208       6.3045      0.00000
 k-point     1 :       0.0000    0.0000    0.0000
  band No.  band energies     occupation
    205      -1.7552      2.00000
    206      -1.7115      2.00000
    207       5.2959      0.00000
    208       6.4018      0.00000
```

So r²SCAN+rVV10 has the valence top at (0.333, 0, 0) and the conduction bottom at Γ, and its gap is 5.2959 − (-1.6972) = 6.993 eV. The least direct gap is 7.007 eV, at Γ.

A semilocal functional tends to make gaps too narrow, so the levels were calculated again in the hybrid HSE06. A gap needs fewer k-points than a spectrum does. It was run at 500 eV on a 2×2×2 mesh, with the band edges' own points added at no weight where the mesh lacks them. r²SCAN was run first with the same settings and no rVV10, to give the starting orbitals and a gap to compare with.

```
 k-point     2 :       0.5000    0.0000    0.0000
  band No.  band energies     occupation
    205      -1.7625      2.00000
    206      -1.6871      2.00000
    207       6.0072      0.00000
    208       6.1056      0.00000
 k-point     1 :       0.0000    0.0000    0.0000
  band No.  band energies     occupation
    205      -1.7479      2.00000
    206      -1.7046      2.00000
    207       5.3624      0.00000
    208       6.4170      0.00000
```

Its gap is 5.3624 − (-1.6871) = 7.050 eV, and its least direct gap among these few points 7.067 eV. The hybrid then took these settings and cycles.

```
ENCUT = 500
NBANDS = 216
GGA = PE
LHFCALC = True
HFSCREEN = 0.20787
PRECFOCK = Fast
```

```
       N       E                     dE             d eps       ncg     rms          rms(c)
DAV:   1    -0.348068122668E+03   -0.34807E+03   -0.41924E+00  6984   0.308E+01    0.581E+00
DAV:   2    -0.348177695809E+03   -0.10957E+00   -0.93900E-01  6504   0.427E+00    0.304E+00
DAV:   3    -0.348183563509E+03   -0.58677E-02   -0.51910E-02  7208   0.114E+00    0.220E+00
DAV:   4    -0.348181707805E+03    0.18557E-02   -0.18577E-03  2592   0.402E-01    0.165E+00
DAV:   5    -0.348180670091E+03    0.10377E-02   -0.11501E-03  2408   0.245E-01    0.123E+00
DAV:   6    -0.348180175938E+03    0.49415E-03   -0.10874E-03  2560   0.197E-01    0.905E-01
DAV:   7    -0.348179916227E+03    0.25971E-03   -0.60506E-04  2352   0.166E-01
   1 F= -.34817992E+03 E0= -.34817992E+03  d E =-.781700E-11
```

These are its levels at every point that was run.

```
 k-point     1 :       0.0000    0.0000    0.0000
  band No.  band energies     occupation
    205      -2.8932      2.00000
    206      -2.8471      2.00000
    207       5.7373      0.00000
    208       6.9478      0.00000
 k-point     2 :       0.5000    0.0000    0.0000
  band No.  band energies     occupation
    205      -2.9109      2.00000
    206      -2.8288      2.00000
    207       6.4436      0.00000
    208       6.5457      0.00000
 k-point     3 :       0.0000    0.5000    0.0000
  band No.  band energies     occupation
    205      -2.8917      2.00000
    206      -2.8388      2.00000
    207       6.4583      0.00000
    208       6.4898      0.00000
 k-point     4 :       0.5000    0.5000    0.0000
  band No.  band energies     occupation
    205      -2.8856      2.00000
    206      -2.8477      2.00000
    207       6.4949      0.00000
    208       6.5081      0.00000
 k-point     5 :       0.0000    0.0000    0.5000
  band No.  band energies     occupation
    205      -2.8835      2.00000
    206      -2.8603      2.00000
    207       6.3710      0.00000
    208       6.6172      0.00000
 k-point     6 :       0.5000    0.0000    0.5000
  band No.  band energies     occupation
    205      -2.8932      2.00000
    206      -2.8394      2.00000
    207       6.4578      0.00000
    208       6.4918      0.00000
 k-point     7 :       0.0000    0.5000    0.5000
  band No.  band energies     occupation
    205      -2.9104      2.00000
    206      -2.8289      2.00000
    207       6.4439      0.00000
    208       6.5460      0.00000
 k-point     8 :       0.5000    0.5000    0.5000
  band No.  band energies     occupation
    205      -2.9098      2.00000
    206      -2.8485      2.00000
    207       6.7341      0.00000
    208       6.8360      0.00000
 k-point     9 :       0.3333    0.0000    0.0000
  band No.  band energies     occupation
    205      -2.9058      2.00000
    206      -2.8321      2.00000
    207       6.1164      0.00000
    208       6.8261      0.00000
```

The valence top lies at (0.5, 0, 0) and the conduction bottom at Γ, so the gap is 5.7373 − (-2.8288) = 8.566 eV. Among these points the least direct gap is 8.584 eV, at Γ. At the same settings the hybrid thus changes the gap by +1.517 eV. Those settings, with no rVV10, a lower cutoff and fewer points, take the gap from r²SCAN+rVV10's 6.993 to 7.050 eV, which no error bar here covers. Against the gap of the spectrum's own bands, HSE06's lies 8.5661 − 6.9931 = 1.5730 eV higher. Moving all their empty levels up by that puts their least direct gap at 7.007 + 1.573 = 8.58 eV.

For an error bar both were run again on a 1×1×1 mesh. First r²SCAN, then HSE06:

```
 k-point     2 :       0.3333    0.0000    0.0000
  band No.  band energies     occupation
    205      -1.7562      2.00000
    206      -1.6882      2.00000
    207       5.7169      0.00000
    208       6.3321      0.00000
 k-point     1 :       0.0000    0.0000    0.0000
  band No.  band energies     occupation
    205      -1.7456      2.00000
    206      -1.7024      2.00000
    207       5.3639      0.00000
    208       6.4183      0.00000
```

```
 k-point     2 :       0.3333    0.0000    0.0000
  band No.  band energies     occupation
    205      -2.9094      2.00000
    206      -2.8358      2.00000
    207       6.1214      0.00000
    208       6.8285      0.00000
 k-point     1 :       0.0000    0.0000    0.0000
  band No.  band energies     occupation
    205      -2.8962      2.00000
    206      -2.8498      2.00000
    207       5.7479      0.00000
    208       6.9535      0.00000
```

Here the gaps are 5.3639 − (-1.6882) = 7.052 eV and 5.7479 − (-2.8358) = 8.584 eV, so the hybrid's change is +1.532 eV. HSE06's gaps on the two meshes differ by |8.5661 − 8.5837| = 0.0176 eV.

Spin–orbit coupling was left out, since no p, d or f shell of arsenic or a heavier element makes up 5% of either band edge.

#### Which transitions are allowed

A transition's oscillator strength along an axis is f = ΔE |r|² / (ħ²/2m), with r the dipole between its two states, read from VASP's file WAVEDER. It is added up over degenerate levels, for one spin. ħ²/2m is 3.810 eV Å². Here and below, physical constants are CODATA's. V1 is the highest filled band and C1 the lowest empty one. Here a transition counts as allowed if f reaches 0.05 along some axis, as forbidden if it stays under 0.001, and as weak in between. These are the lowest at the points of the further run, among those from at most the 11 highest filled bands to at most the 7 lowest empty ones, with r²SCAN+rVV10's own energies.

At Γ:

| ΔE (eV) | From | To | r² along x, y, z (Å²) | f along x | f along y | f along z | Kind |
| --- | --- | --- | --- | --- | --- | --- | --- |
| 7.007 | V1 (F p 99%) | C1 (Ge s 38%, F p 21%, F s 17%, K s 11% and Ca s 11%) | 0.0007, 0.0007, 0.0070 | 0.0013 | 0.0014 | 0.0129 | weak |
| 7.051 | V2 (F p 99%) | C1 (Ge s 38%, F p 21%, F s 17%, K s 11% and Ca s 11%) | 0.0140, 0.0256, 0.0000 | 0.0258 | 0.0474 | 0.0000 | weak |
| 7.122 | V3 (F p 100%) | C1 (Ge s 38%, F p 21%, F s 17%, K s 11% and Ca s 11%) | 0.0017, 0.0012, 0.0073 | 0.0031 | 0.0023 | 0.0136 | weak |
| 7.155 | V4 (F p 99%) | C1 (Ge s 38%, F p 21%, F s 17%, K s 11% and Ca s 11%) | 0.0000, 0.0030, 0.0000 | 0.0000 | 0.0057 | 0.0000 | weak |
| 7.160 | V5 (F p 99%) | C1 (Ge s 38%, F p 21%, F s 17%, K s 11% and Ca s 11%) | 0.0060, 0.0018, 0.0000 | 0.0113 | 0.0034 | 0.0001 | weak |
| 7.209 | V6 (F p 99%) | C1 (Ge s 38%, F p 21%, F s 17%, K s 11% and Ca s 11%) | 0.0056, 0.0031, 0.0035 | 0.0106 | 0.0058 | 0.0066 | weak |
| 7.244 | V7 (F p 100%) | C1 (Ge s 38%, F p 21%, F s 17%, K s 11% and Ca s 11%) | 0.0002, 0.0002, 0.0000 | 0.0003 | 0.0004 | 0.0001 | forbidden |
| 7.270 | V8 (F p 99%) | C1 (Ge s 38%, F p 21%, F s 17%, K s 11% and Ca s 11%) | 0.0038, 0.0025, 0.0017 | 0.0073 | 0.0047 | 0.0032 | weak |
| 7.276 | V9 (F p 100%) | C1 (Ge s 38%, F p 21%, F s 17%, K s 11% and Ca s 11%) | 0.0006, 0.0002, 0.0001 | 0.0010 | 0.0004 | 0.0002 | weak |
| 7.303 | V10 (F p 99%) | C1 (Ge s 38%, F p 21%, F s 17%, K s 11% and Ca s 11%) | 0.0287, 0.0103, 0.0000 | 0.0550 | 0.0198 | 0.0000 | allowed |
| 7.309 | V11 (F p 99%) | C1 (Ge s 38%, F p 21%, F s 17%, K s 11% and Ca s 11%) | 0.0007, 0.0064, 0.0000 | 0.0014 | 0.0123 | 0.0000 | weak |
| 8.113 | V1 (F p 99%) | C2 (Ge s 46%, F p 33% and Ca d 10%) | 0.0000, 0.0000, 0.0021 | 0.0000 | 0.0000 | 0.0045 | weak |

At (0.333, 0, 0):

| ΔE (eV) | From | To | r² along x, y, z (Å²) | f along x | f along y | f along z | Kind |
| --- | --- | --- | --- | --- | --- | --- | --- |
| 7.356 | V1 (F p 99%) | C1 (Ge s 39%, F p 26% and F s 15%) | 0.0002, 0.0029, 0.0040 | 0.0005 | 0.0056 | 0.0078 | weak |
| 7.425 | V2 (F p 99%) | C1 (Ge s 39%, F p 26% and F s 15%) | 0.0037, 0.0094, 0.0002 | 0.0072 | 0.0183 | 0.0004 | weak |
| 7.504 | V3 (F p 99%) | C1 (Ge s 39%, F p 26% and F s 15%) | 0.0000, 0.0023, 0.0001 | 0.0001 | 0.0045 | 0.0002 | weak |
| 7.513 | V4 (F p 99%) | C1 (Ge s 39%, F p 26% and F s 15%) | 0.0006, 0.0031, 0.0001 | 0.0011 | 0.0062 | 0.0003 | weak |
| 7.536 | V5 (F p 99%) | C1 (Ge s 39%, F p 26% and F s 15%) | 0.0006, 0.0020, 0.0057 | 0.0011 | 0.0040 | 0.0114 | weak |
| 7.562 | V6 (F p 100%) | C1 (Ge s 39%, F p 26% and F s 15%) | 0.0052, 0.0036, 0.0020 | 0.0104 | 0.0072 | 0.0040 | weak |
| 7.585 | V7 (F p 100%) | C1 (Ge s 39%, F p 26% and F s 15%) | 0.0001, 0.0003, 0.0002 | 0.0003 | 0.0005 | 0.0004 | forbidden |
| 7.635 | V8 (F p 99%) | C1 (Ge s 39%, F p 26% and F s 15%) | 0.0078, 0.0059, 0.0001 | 0.0156 | 0.0118 | 0.0002 | weak |
| 7.653 | V9 (F p 99%) | C1 (Ge s 39%, F p 26% and F s 15%) | 0.0001, 0.0029, 0.0003 | 0.0002 | 0.0059 | 0.0006 | weak |
| 7.659 | V10 (F p 99%) | C1 (Ge s 39%, F p 26% and F s 15%) | 0.0033, 0.0098, 0.0001 | 0.0066 | 0.0196 | 0.0002 | weak |
| 7.677 | V11 (F p 99%) | C1 (Ge s 39%, F p 26% and F s 15%) | 0.0021, 0.0050, 0.0003 | 0.0041 | 0.0101 | 0.0007 | weak |
| 8.002 | V1 (F p 99%) | C2 (Ge s 44% and F p 33%) | 0.0013, 0.0017, 0.0025 | 0.0027 | 0.0036 | 0.0052 | weak |

The lowest transition, at Γ, goes from F p 99% to Ge s 38%, F p 21%, F s 17%, K s 11% and Ca s 11%. It is weak, with f = 0.013 along z. The lowest allowed one at the points listed lies 0.296 eV higher, at Γ.

#### The spectrum

These are rows of VASP's imaginary part, every 0.1 eV and then every 0.5, on the 3×3×3 mesh, from just under the gap, before any shift.

```
  frequency dependent IMAGINARY DIELECTRIC FUNCTION (independent particle, no local field effects) density-density
     E(ev)      X         Y         Z
    6.800000    0.000012    0.000020    0.000033
    6.900000    0.000573    0.000985    0.000779
    7.000000    0.004249    0.007287    0.002975
    7.100000    0.006729    0.009136    0.003831
    7.200000    0.009950    0.007511    0.004367
    7.300000    0.027321    0.030160    0.014060
    7.400000    0.052526    0.076142    0.022843
    7.500000    0.070937    0.079383    0.035142
    7.600000    0.137610    0.114018    0.052973
    7.700000    0.165924    0.153371    0.090215
    7.800000    0.165158    0.180377    0.136884
    7.900000    0.289332    0.281005    0.154452
    8.000000    0.398869    0.402865    0.268996
    8.100000    0.514850    0.564477    0.529650
    8.200000    0.589976    0.590437    0.718728
    8.300000    0.551172    0.546454    0.642278
    8.400000    0.654843    0.676944    0.564470
    8.500000    0.778119    0.764913    0.613783
    8.600000    0.896898    0.875764    0.787444
    8.700000    0.961885    0.946508    1.040314
    8.800000    1.078450    1.012789    1.093816
    8.900000    1.054484    1.035033    1.044698
    9.000000    1.041713    1.048426    1.079147
    9.100000    1.106382    1.081459    1.151941
    9.200000    1.071548    1.056722    1.139093
    9.300000    0.955109    0.980102    1.225743
    9.400000    0.785025    0.841460    1.152985
    9.500000    0.665911    0.702024    0.899744
    9.600000    0.630749    0.641957    0.703704
    9.700000    0.619103    0.618340    0.689101
    9.800000    0.539990    0.543367    0.627920
    9.900000    0.435447    0.457437    0.544480
   10.000000    0.387039    0.428174    0.452627
   10.100000    0.361088    0.397485    0.407994
   10.200000    0.349256    0.373038    0.405210
   10.300000    0.360211    0.382546    0.357140
   10.400000    0.410911    0.422500    0.371488
   10.500000    0.511201    0.532604    0.488118
   10.600000    0.599085    0.632645    0.604369
   10.700000    0.670652    0.721296    0.739808
   10.800000    0.836431    0.872926    0.948423
   10.900000    1.035757    1.051685    1.130457
   11.000000    1.185020    1.201986    1.181896
   11.100000    1.257831    1.225430    1.213634
   11.200000    1.215915    1.182014    1.257238
   11.300000    1.226395    1.235958    1.232836
   11.400000    1.399159    1.417388    1.216333
   11.500000    1.698671    1.680703    1.377677
   11.600000    1.992793    2.010006    1.607953
   11.700000    2.241037    2.303449    1.930989
   11.800000    2.357253    2.307081    2.220592
   11.900000    2.401749    2.277353    2.597311
   12.000000    2.574188    2.424878    2.855974
   12.100000    2.359654    2.372698    2.737010
   12.200000    2.270747    2.338474    2.586712
   12.300000    2.145870    2.187209    2.571919
   12.400000    1.734167    1.744001    2.285191
   12.500000    1.484900    1.408524    1.875013
   12.600000    1.344113    1.261733    1.620149
   12.700000    1.169989    1.141111    1.436280
   12.800000    1.134731    1.147486    1.333685
   12.900000    1.117226    1.154115    1.250938
   13.000000    1.152655    1.198216    1.209668
   13.100000    1.219041    1.257153    1.141531
   13.200000    1.200139    1.216819    1.130969
   13.300000    1.185762    1.195089    1.223065
   13.400000    1.182413    1.179632    1.317050
   13.500000    1.207386    1.193874    1.358539
   13.600000    1.264165    1.246546    1.353502
   13.700000    1.274606    1.252288    1.360260
   13.800000    1.244739    1.280094    1.355199
   13.900000    1.196434    1.275267    1.358509
   14.000000    1.158428    1.233910    1.307496
   14.100000    1.180080    1.247362    1.228786
   14.200000    1.205027    1.266808    1.207982
   14.300000    1.270333    1.327580    1.254962
   14.400000    1.336045    1.362911    1.336360
   14.500000    1.334177    1.327286    1.404778
   14.600000    1.328641    1.324562    1.424360
   14.700000    1.328664    1.322575    1.458066
   14.800000    1.302160    1.303131    1.461145
   14.900000    1.291488    1.321210    1.379999
   15.000000    1.239910    1.290258    1.317575
   15.100000    1.209594    1.253288    1.369620
   15.200000    1.191167    1.215853    1.372217
   15.300000    1.153692    1.158633    1.279911
   15.400000    1.112754    1.111084    1.210274
   15.500000    1.041613    1.027863    1.159894
   15.600000    0.996552    0.984364    1.191188
   15.700000    0.985064    0.995657    1.265700
   15.800000    1.019324    1.041734    1.279849
   15.900000    1.075729    1.072999    1.275894
   16.000000    1.095221    1.106027    1.279183
   16.100000    1.102268    1.135033    1.264901
   16.200000    1.125820    1.145639    1.241064
   16.300000    1.115019    1.127888    1.201908
   16.400000    1.098634    1.127615    1.151684
   16.500000    1.128135    1.154588    1.144288
   16.600000    1.133961    1.131935    1.168348
   16.700000    1.117502    1.106008    1.158640
   16.800000    1.125602    1.144199    1.125712
   16.900000    1.135865    1.173497    1.104690
   17.000000    1.137990    1.161053    1.031415
   17.500000    1.126712    1.095411    1.128846
   18.000000    0.944057    0.965050    0.937853
   18.500000    0.818112    0.837270    0.813190
   19.000000    0.856913    0.853845    0.784907
   19.500000    0.930835    0.973209    0.872423
   20.000000    0.991151    0.953992    1.078368
   20.500000    1.169725    1.129095    1.054260
   21.000000    1.556103    1.515344    1.521331
   21.500000    1.701089    1.755215    1.483959
   22.000000    1.759250    1.801701    1.379874
   22.500000    1.545960    1.527614    1.510535
   23.000000    1.547510    1.543564    1.549912
```

Every transition under 30 eV was moved up by the 1.573 eV that brings the gap to HSE06's, with its dipole kept, and ε₁ was found again. That takes the mean static permittivity from 1.96 to 1.87, with principal values from 1.86 to 1.88.

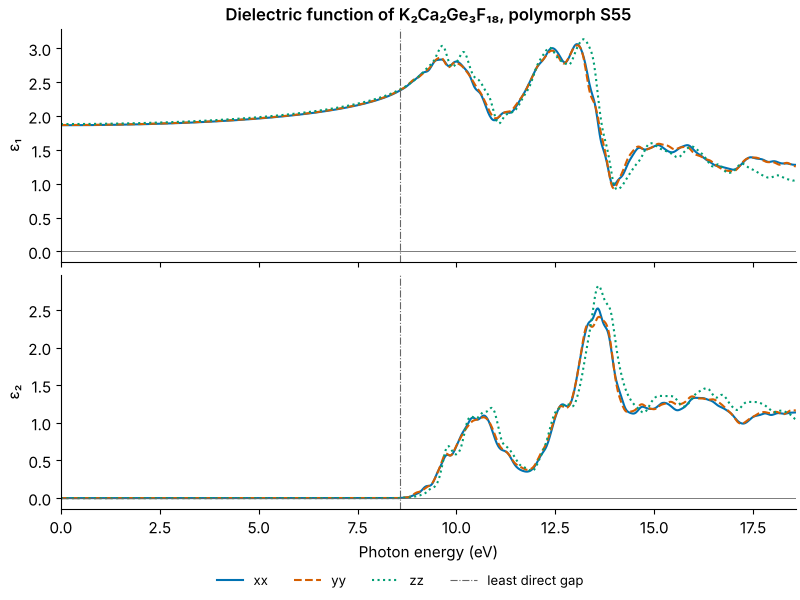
The real (top) and imaginary (bottom) diagonal parts of the dielectric tensor from independent transitions in r²SCAN+rVV10, moved up by 1.57 eV to HSE06's gap, smoothed by 0.05 eV.

The table gives the tensor that results, in the axes above, each value as a mean over 0.02 eV. The complex index is n + ik = √ε, the absorption coefficient is α = 4πk/λ, and the reflectance face on is |(√ε − 1)/(√ε + 1)|². In the table n, k and α are those of the mean of the tensor's diagonal, and R is the mean over its three principal polarisations.

| Energy (eV) | ε₁ xx | ε₁ yy | ε₁ zz | ε₁ xy | ε₁ xz | ε₁ yz | ε₂ xx | ε₂ yy | ε₂ zz | ε₂ xy | ε₂ xz | ε₂ yz | n | k | α (1/µm) | R (%) |
| --- | --- | --- | --- | --- | --- | --- | --- | --- | --- | --- | --- | --- | --- | --- | --- | --- |
| 0.0 | 1.87 | 1.87 | 1.88 | 0.00 | 0.00 | 0.00 | 0.00 | 0.00 | 0.00 | 0.00 | 0.00 | 0.00 | 1.368 | 0.000 | 0.00 | 2.4 |
| 0.5 | 1.87 | 1.87 | 1.88 | 0.00 | 0.00 | 0.00 | 0.00 | 0.00 | 0.00 | 0.00 | 0.00 | 0.00 | 1.369 | 0.000 | 0.00 | 2.4 |
| 1.0 | 1.87 | 1.87 | 1.89 | 0.00 | 0.00 | 0.00 | 0.00 | 0.00 | 0.00 | 0.00 | 0.00 | 0.00 | 1.370 | 0.000 | 0.00 | 2.4 |
| 1.5 | 1.87 | 1.88 | 1.89 | 0.00 | 0.00 | 0.00 | 0.00 | 0.00 | 0.00 | 0.00 | 0.00 | 0.00 | 1.371 | 0.000 | 0.00 | 2.5 |
| 2.0 | 1.88 | 1.88 | 1.90 | 0.00 | 0.00 | 0.00 | 0.00 | 0.00 | 0.00 | 0.00 | 0.00 | 0.00 | 1.373 | 0.000 | 0.00 | 2.5 |
| 2.5 | 1.89 | 1.89 | 1.91 | 0.01 | 0.00 | 0.00 | 0.00 | 0.00 | 0.00 | 0.00 | 0.00 | 0.00 | 1.376 | 0.000 | 0.00 | 2.5 |
| 3.0 | 1.90 | 1.90 | 1.92 | 0.01 | 0.00 | 0.00 | 0.00 | 0.00 | 0.00 | 0.00 | 0.00 | 0.00 | 1.380 | 0.000 | 0.00 | 2.6 |
| 3.5 | 1.91 | 1.91 | 1.93 | 0.01 | 0.00 | 0.00 | 0.00 | 0.00 | 0.00 | 0.00 | 0.00 | 0.00 | 1.385 | 0.000 | 0.00 | 2.6 |
| 4.0 | 1.93 | 1.93 | 1.94 | 0.01 | 0.00 | 0.00 | 0.00 | 0.00 | 0.00 | 0.00 | 0.00 | 0.00 | 1.390 | 0.000 | 0.00 | 2.7 |
| 4.5 | 1.94 | 1.95 | 1.96 | 0.01 | 0.00 | 0.00 | 0.00 | 0.00 | 0.00 | 0.00 | 0.00 | 0.00 | 1.397 | 0.000 | 0.00 | 2.7 |
| 5.0 | 1.96 | 1.97 | 1.98 | 0.01 | 0.00 | 0.00 | 0.00 | 0.00 | 0.00 | 0.00 | 0.00 | 0.00 | 1.404 | 0.000 | 0.00 | 2.8 |
| 5.5 | 1.99 | 1.99 | 2.01 | 0.01 | 0.00 | 0.00 | 0.00 | 0.00 | 0.00 | 0.00 | 0.00 | 0.00 | 1.414 | 0.000 | 0.00 | 2.9 |
| 6.0 | 2.02 | 2.02 | 2.04 | 0.01 | 0.00 | 0.00 | 0.00 | 0.00 | 0.00 | 0.00 | 0.00 | 0.00 | 1.424 | 0.000 | 0.00 | 3.1 |
| 6.5 | 2.06 | 2.06 | 2.08 | 0.01 | 0.00 | 0.00 | 0.00 | 0.00 | 0.00 | 0.00 | 0.00 | 0.00 | 1.437 | 0.000 | 0.00 | 3.2 |
| 7.0 | 2.10 | 2.11 | 2.13 | 0.01 | 0.00 | 0.00 | 0.00 | 0.00 | 0.00 | 0.00 | 0.00 | 0.00 | 1.453 | 0.000 | 0.00 | 3.4 |
| 7.5 | 2.16 | 2.17 | 2.18 | 0.01 | 0.00 | 0.00 | 0.00 | 0.00 | 0.00 | 0.00 | 0.00 | 0.00 | 1.473 | 0.000 | 0.00 | 3.7 |
| 7.6 | 2.17 | 2.18 | 2.20 | 0.01 | 0.00 | 0.00 | 0.00 | 0.00 | 0.00 | 0.00 | 0.00 | 0.00 | 1.478 | 0.000 | 0.00 | 3.7 |
| 7.7 | 2.19 | 2.19 | 2.21 | 0.01 | 0.00 | 0.00 | 0.00 | 0.00 | 0.00 | 0.00 | 0.00 | 0.00 | 1.483 | 0.000 | 0.00 | 3.8 |
| 7.8 | 2.20 | 2.21 | 2.23 | 0.01 | 0.00 | 0.00 | 0.00 | 0.00 | 0.00 | 0.00 | 0.00 | 0.00 | 1.488 | 0.000 | 0.00 | 3.8 |
| 7.9 | 2.22 | 2.23 | 2.24 | 0.01 | 0.00 | 0.00 | 0.00 | 0.00 | 0.00 | 0.00 | 0.00 | 0.00 | 1.493 | 0.000 | 0.00 | 3.9 |
| 8.0 | 2.24 | 2.24 | 2.26 | 0.01 | 0.00 | 0.00 | 0.00 | 0.00 | 0.00 | 0.00 | 0.00 | 0.00 | 1.499 | 0.000 | 0.00 | 4.0 |
| 8.1 | 2.26 | 2.26 | 2.28 | 0.01 | 0.00 | 0.00 | 0.00 | 0.00 | 0.00 | 0.00 | 0.00 | 0.00 | 1.506 | 0.000 | 0.00 | 4.1 |
| 8.2 | 2.28 | 2.28 | 2.30 | 0.01 | 0.00 | 0.00 | 0.00 | 0.00 | 0.00 | 0.00 | 0.00 | 0.00 | 1.512 | 0.000 | 0.00 | 4.2 |
| 8.3 | 2.30 | 2.31 | 2.32 | 0.01 | 0.00 | 0.00 | 0.00 | 0.00 | 0.00 | 0.00 | 0.00 | 0.00 | 1.520 | 0.000 | 0.00 | 4.3 |
| 8.4 | 2.33 | 2.33 | 2.35 | 0.01 | 0.00 | 0.00 | 0.00 | 0.00 | 0.00 | 0.00 | 0.00 | 0.00 | 1.528 | 0.000 | 0.00 | 4.4 |
| 8.5 | 2.36 | 2.36 | 2.37 | 0.01 | 0.00 | 0.00 | 0.00 | 0.00 | 0.00 | 0.00 | 0.00 | 0.00 | 1.538 | 0.000 | 0.00 | 4.5 |
| 8.6 | 2.39 | 2.39 | 2.40 | 0.01 | 0.00 | 0.00 | 0.01 | 0.01 | 0.00 | 0.01 | 0.00 | 0.00 | 1.547 | 0.002 | 0.16 | 4.6 |
| 8.7 | 2.42 | 2.43 | 2.43 | 0.01 | 0.00 | 0.00 | 0.01 | 0.01 | 0.00 | 0.00 | 0.00 | 0.00 | 1.558 | 0.002 | 0.19 | 4.8 |
| 8.8 | 2.47 | 2.48 | 2.47 | 0.01 | 0.00 | 0.00 | 0.01 | 0.01 | 0.01 | -0.01 | 0.00 | 0.00 | 1.573 | 0.003 | 0.27 | 5.0 |
| 8.9 | 2.52 | 2.54 | 2.52 | 0.03 | 0.00 | 0.00 | 0.03 | 0.04 | 0.02 | 0.01 | 0.00 | 0.00 | 1.589 | 0.010 | 0.89 | 5.2 |
| 9.0 | 2.56 | 2.56 | 2.56 | 0.00 | 0.00 | 0.00 | 0.06 | 0.08 | 0.02 | 0.03 | 0.00 | 0.00 | 1.600 | 0.017 | 1.55 | 5.3 |
| 9.1 | 2.62 | 2.60 | 2.61 | -0.03 | 0.00 | 0.00 | 0.08 | 0.09 | 0.04 | 0.00 | 0.00 | 0.00 | 1.616 | 0.022 | 2.02 | 5.6 |
| 9.2 | 2.66 | 2.66 | 2.67 | 0.00 | 0.00 | 0.00 | 0.16 | 0.13 | 0.06 | -0.04 | 0.01 | -0.01 | 1.632 | 0.035 | 3.25 | 5.8 |
| 9.3 | 2.67 | 2.69 | 2.74 | 0.04 | 0.00 | 0.00 | 0.16 | 0.16 | 0.11 | 0.00 | -0.01 | 0.00 | 1.644 | 0.044 | 4.11 | 6.0 |
| 9.4 | 2.78 | 2.78 | 2.78 | 0.01 | 0.01 | -0.01 | 0.18 | 0.20 | 0.14 | 0.01 | 0.00 | 0.00 | 1.668 | 0.052 | 4.92 | 6.3 |
| 9.5 | 2.84 | 2.85 | 2.90 | 0.03 | 0.02 | -0.01 | 0.33 | 0.31 | 0.17 | -0.02 | 0.01 | -0.01 | 1.694 | 0.080 | 7.73 | 6.7 |
| 9.6 | 2.84 | 2.88 | 3.04 | 0.06 | 0.00 | 0.00 | 0.41 | 0.43 | 0.32 | 0.04 | 0.02 | -0.01 | 1.711 | 0.114 | 11.04 | 7.1 |
| 9.7 | 2.82 | 2.81 | 3.03 | -0.03 | 0.02 | -0.01 | 0.56 | 0.60 | 0.61 | 0.06 | 0.02 | -0.02 | 1.708 | 0.173 | 17.03 | 7.2 |
| 9.8 | 2.71 | 2.69 | 2.79 | -0.03 | 0.00 | 0.00 | 0.57 | 0.57 | 0.72 | -0.02 | 0.04 | -0.03 | 1.664 | 0.186 | 18.48 | 6.7 |
| 9.9 | 2.78 | 2.79 | 2.70 | 0.02 | -0.03 | 0.02 | 0.57 | 0.57 | 0.61 | 0.01 | 0.02 | -0.02 | 1.669 | 0.175 | 17.58 | 6.7 |
| 10.0 | 2.81 | 2.79 | 2.79 | -0.03 | -0.01 | 0.01 | 0.69 | 0.71 | 0.57 | 0.02 | 0.01 | -0.01 | 1.684 | 0.195 | 19.75 | 7.0 |
| 10.1 | 2.78 | 2.76 | 2.90 | -0.02 | 0.00 | 0.00 | 0.82 | 0.79 | 0.63 | -0.04 | 0.02 | -0.02 | 1.692 | 0.221 | 22.61 | 7.2 |
| 10.2 | 2.71 | 2.70 | 2.98 | 0.01 | 0.00 | 0.01 | 0.91 | 0.90 | 0.86 | -0.02 | 0.05 | -0.04 | 1.693 | 0.262 | 27.14 | 7.5 |
| 10.3 | 2.65 | 2.63 | 2.80 | -0.02 | -0.03 | 0.03 | 0.99 | 0.96 | 1.08 | -0.04 | 0.07 | -0.05 | 1.669 | 0.303 | 31.59 | 7.5 |
| 10.4 | 2.50 | 2.53 | 2.62 | 0.05 | -0.08 | 0.06 | 1.09 | 1.03 | 1.09 | -0.08 | 0.06 | -0.04 | 1.630 | 0.328 | 34.55 | 7.2 |
| 10.5 | 2.38 | 2.43 | 2.55 | 0.07 | -0.09 | 0.06 | 1.04 | 1.04 | 1.05 | 0.00 | 0.02 | -0.02 | 1.600 | 0.325 | 34.60 | 6.8 |
| 10.6 | 2.35 | 2.36 | 2.52 | 0.02 | -0.11 | 0.09 | 1.06 | 1.06 | 1.11 | 0.00 | 0.00 | 0.00 | 1.590 | 0.338 | 36.32 | 6.8 |
| 10.7 | 2.21 | 2.24 | 2.40 | 0.05 | -0.11 | 0.08 | 1.11 | 1.08 | 1.15 | -0.03 | -0.09 | 0.07 | 1.554 | 0.359 | 38.91 | 6.5 |
| 10.8 | 2.05 | 2.11 | 2.33 | 0.09 | 0.00 | 0.01 | 1.05 | 1.04 | 1.15 | 0.00 | -0.11 | 0.08 | 1.514 | 0.356 | 38.99 | 6.1 |
| 10.9 | 1.94 | 2.00 | 2.17 | 0.08 | 0.02 | -0.01 | 0.91 | 0.94 | 1.23 | 0.05 | -0.02 | 0.03 | 1.470 | 0.349 | 38.58 | 5.5 |
| 11.0 | 1.94 | 1.96 | 1.93 | 0.02 | 0.00 | 0.00 | 0.74 | 0.80 | 1.10 | 0.08 | -0.01 | 0.02 | 1.427 | 0.308 | 34.38 | 4.7 |
| 11.1 | 2.01 | 2.00 | 1.87 | -0.01 | -0.02 | 0.01 | 0.65 | 0.68 | 0.83 | 0.03 | 0.01 | 0.00 | 1.423 | 0.253 | 28.41 | 4.1 |
| 11.2 | 2.06 | 2.06 | 2.00 | 0.01 | -0.06 | 0.04 | 0.63 | 0.63 | 0.70 | 0.00 | 0.00 | 0.00 | 1.446 | 0.226 | 25.70 | 4.1 |
| 11.3 | 2.05 | 2.07 | 2.03 | 0.04 | -0.08 | 0.05 | 0.60 | 0.60 | 0.68 | 0.01 | -0.07 | 0.05 | 1.448 | 0.217 | 24.82 | 4.1 |
| 11.4 | 2.05 | 2.08 | 2.05 | 0.04 | -0.02 | 0.01 | 0.51 | 0.52 | 0.61 | 0.03 | -0.11 | 0.08 | 1.448 | 0.188 | 21.72 | 3.9 |
| 11.5 | 2.13 | 2.16 | 2.09 | 0.03 | 0.05 | -0.04 | 0.42 | 0.45 | 0.52 | 0.05 | -0.09 | 0.07 | 1.467 | 0.158 | 18.37 | 4.0 |
| 11.6 | 2.23 | 2.24 | 2.18 | 0.01 | 0.08 | -0.06 | 0.38 | 0.42 | 0.44 | 0.05 | -0.04 | 0.03 | 1.495 | 0.138 | 16.20 | 4.2 |
| 11.7 | 2.33 | 2.32 | 2.30 | 0.00 | 0.06 | -0.04 | 0.36 | 0.39 | 0.41 | 0.04 | 0.02 | -0.01 | 1.527 | 0.126 | 14.95 | 4.6 |
| 11.8 | 2.44 | 2.43 | 2.38 | -0.01 | 0.02 | -0.02 | 0.35 | 0.37 | 0.40 | 0.04 | 0.03 | -0.02 | 1.559 | 0.119 | 14.27 | 5.0 |
| 11.9 | 2.56 | 2.56 | 2.51 | -0.02 | 0.02 | -0.01 | 0.37 | 0.39 | 0.35 | 0.02 | 0.01 | -0.01 | 1.599 | 0.115 | 13.90 | 5.5 |
| 12.0 | 2.69 | 2.69 | 2.70 | 0.02 | 0.03 | -0.02 | 0.43 | 0.45 | 0.40 | 0.01 | 0.02 | -0.01 | 1.646 | 0.129 | 15.74 | 6.2 |
| 12.1 | 2.78 | 2.79 | 2.82 | 0.02 | 0.03 | -0.02 | 0.54 | 0.57 | 0.52 | 0.05 | 0.05 | -0.03 | 1.680 | 0.162 | 19.81 | 6.8 |
| 12.2 | 2.83 | 2.84 | 2.91 | 0.00 | -0.02 | 0.01 | 0.61 | 0.65 | 0.64 | 0.07 | 0.08 | -0.05 | 1.701 | 0.186 | 23.05 | 7.2 |
| 12.3 | 2.94 | 2.93 | 3.00 | -0.04 | -0.07 | 0.04 | 0.70 | 0.76 | 0.79 | 0.07 | 0.06 | -0.04 | 1.733 | 0.216 | 26.95 | 7.8 |
| 12.4 | 3.02 | 2.98 | 3.02 | -0.06 | -0.09 | 0.06 | 0.89 | 0.92 | 1.01 | 0.04 | 0.02 | -0.03 | 1.753 | 0.268 | 33.73 | 8.4 |
| 12.5 | 2.99 | 2.95 | 2.91 | -0.06 | -0.08 | 0.06 | 1.08 | 1.10 | 1.15 | 0.02 | -0.02 | 0.00 | 1.746 | 0.318 | 40.24 | 8.6 |
| 12.6 | 2.90 | 2.85 | 2.83 | -0.08 | -0.07 | 0.06 | 1.22 | 1.22 | 1.19 | -0.01 | -0.02 | 0.02 | 1.728 | 0.351 | 44.79 | 8.6 |
| 12.7 | 2.79 | 2.76 | 2.80 | -0.03 | -0.07 | 0.05 | 1.26 | 1.22 | 1.23 | -0.08 | -0.03 | 0.03 | 1.707 | 0.362 | 46.57 | 8.5 |
| 12.8 | 2.80 | 2.82 | 2.76 | 0.04 | -0.07 | 0.05 | 1.21 | 1.19 | 1.26 | -0.03 | -0.03 | 0.02 | 1.708 | 0.357 | 46.27 | 8.4 |
| 12.9 | 2.94 | 2.95 | 2.77 | 0.03 | -0.12 | 0.08 | 1.26 | 1.27 | 1.21 | 0.02 | -0.07 | 0.05 | 1.736 | 0.359 | 46.93 | 8.8 |
| 13.0 | 3.06 | 3.04 | 2.94 | -0.02 | -0.05 | 0.03 | 1.47 | 1.48 | 1.25 | 0.03 | -0.15 | 0.10 | 1.781 | 0.392 | 51.71 | 9.7 |
| 13.1 | 3.06 | 3.05 | 3.07 | 0.00 | 0.01 | 0.00 | 1.78 | 1.76 | 1.43 | -0.01 | -0.11 | 0.07 | 1.809 | 0.458 | 60.80 | 10.7 |
| 13.2 | 2.92 | 2.92 | 3.15 | 0.00 | -0.02 | 0.02 | 2.06 | 2.10 | 1.69 | 0.07 | -0.10 | 0.08 | 1.813 | 0.538 | 71.98 | 11.6 |
| 13.3 | 2.67 | 2.57 | 3.10 | -0.14 | 0.03 | -0.03 | 2.31 | 2.34 | 2.02 | 0.05 | -0.13 | 0.10 | 1.780 | 0.625 | 84.22 | 12.4 |
| 13.4 | 2.36 | 2.26 | 2.98 | -0.13 | 0.04 | -0.03 | 2.35 | 2.26 | 2.29 | -0.11 | -0.09 | 0.06 | 1.726 | 0.667 | 90.53 | 12.4 |
| 13.5 | 2.22 | 2.20 | 2.73 | -0.02 | 0.03 | -0.02 | 2.45 | 2.32 | 2.70 | -0.18 | -0.14 | 0.09 | 1.708 | 0.729 | 99.75 | 13.1 |
| 13.6 | 1.78 | 1.90 | 2.17 | 0.15 | 0.16 | -0.10 | 2.56 | 2.44 | 2.86 | -0.15 | -0.16 | 0.11 | 1.615 | 0.811 | 111.73 | 13.9 |
| 13.7 | 1.52 | 1.63 | 1.76 | 0.16 | 0.20 | -0.14 | 2.31 | 2.36 | 2.69 | 0.05 | -0.02 | 0.01 | 1.514 | 0.810 | 112.52 | 13.3 |
| 13.8 | 1.35 | 1.36 | 1.57 | 0.04 | 0.18 | -0.11 | 2.27 | 2.32 | 2.57 | 0.08 | 0.03 | -0.03 | 1.451 | 0.824 | 115.18 | 13.2 |
| 13.9 | 1.01 | 0.99 | 1.23 | -0.02 | 0.15 | -0.09 | 2.04 | 2.08 | 2.53 | 0.09 | 0.16 | -0.09 | 1.331 | 0.833 | 117.42 | 13.1 |
| 14.0 | 0.97 | 0.91 | 0.92 | -0.10 | -0.02 | 0.01 | 1.64 | 1.62 | 2.16 | 0.01 | 0.17 | -0.11 | 1.217 | 0.741 | 105.21 | 10.9 |
| 14.1 | 1.08 | 1.06 | 0.92 | -0.04 | -0.07 | 0.06 | 1.45 | 1.37 | 1.80 | -0.11 | 0.07 | -0.04 | 1.197 | 0.644 | 92.01 | 8.7 |
| 14.2 | 1.11 | 1.17 | 0.97 | 0.07 | -0.08 | 0.06 | 1.29 | 1.22 | 1.57 | -0.10 | 0.01 | 0.00 | 1.188 | 0.572 | 82.37 | 7.2 |
| 14.3 | 1.26 | 1.34 | 1.08 | 0.11 | -0.05 | 0.03 | 1.15 | 1.13 | 1.40 | -0.03 | -0.05 | 0.04 | 1.217 | 0.505 | 73.20 | 5.9 |
| 14.4 | 1.37 | 1.44 | 1.16 | 0.10 | 0.00 | 0.00 | 1.13 | 1.15 | 1.31 | 0.03 | -0.06 | 0.05 | 1.247 | 0.480 | 70.00 | 5.6 |
| 14.5 | 1.46 | 1.51 | 1.26 | 0.06 | 0.03 | -0.03 | 1.12 | 1.16 | 1.24 | 0.06 | -0.03 | 0.03 | 1.274 | 0.459 | 67.49 | 5.4 |
| 14.6 | 1.54 | 1.56 | 1.32 | 0.02 | 0.01 | -0.02 | 1.17 | 1.22 | 1.19 | 0.06 | -0.01 | 0.01 | 1.299 | 0.460 | 68.03 | 5.5 |
| 14.7 | 1.51 | 1.51 | 1.41 | 0.00 | 0.01 | -0.02 | 1.23 | 1.26 | 1.13 | 0.03 | -0.02 | 0.02 | 1.302 | 0.463 | 68.97 | 5.5 |
| 14.8 | 1.50 | 1.50 | 1.55 | 0.01 | 0.02 | -0.02 | 1.19 | 1.21 | 1.15 | 0.02 | -0.02 | 0.01 | 1.312 | 0.451 | 67.64 | 5.4 |
| 14.9 | 1.53 | 1.53 | 1.61 | 0.00 | 0.03 | -0.02 | 1.18 | 1.19 | 1.25 | 0.02 | -0.03 | 0.01 | 1.327 | 0.455 | 68.79 | 5.6 |
| 15.0 | 1.55 | 1.56 | 1.58 | 0.00 | 0.04 | -0.02 | 1.18 | 1.17 | 1.33 | 0.00 | -0.02 | 0.01 | 1.333 | 0.461 | 70.12 | 5.7 |
| 15.1 | 1.58 | 1.60 | 1.54 | 0.02 | 0.04 | -0.03 | 1.23 | 1.21 | 1.36 | -0.02 | -0.01 | 0.02 | 1.340 | 0.472 | 72.28 | 6.0 |
| 15.2 | 1.54 | 1.58 | 1.51 | 0.04 | 0.07 | -0.05 | 1.27 | 1.25 | 1.35 | -0.03 | 0.00 | 0.00 | 1.333 | 0.484 | 74.55 | 6.1 |
| 15.3 | 1.50 | 1.57 | 1.48 | 0.09 | 0.05 | -0.04 | 1.27 | 1.26 | 1.36 | -0.02 | 0.05 | -0.03 | 1.325 | 0.488 | 75.69 | 6.1 |
| 15.4 | 1.47 | 1.55 | 1.46 | 0.11 | 0.02 | -0.01 | 1.23 | 1.29 | 1.35 | 0.06 | 0.05 | -0.04 | 1.316 | 0.491 | 76.58 | 6.1 |
| 15.5 | 1.47 | 1.50 | 1.42 | 0.06 | 0.00 | 0.00 | 1.18 | 1.26 | 1.35 | 0.10 | 0.04 | -0.03 | 1.303 | 0.486 | 76.35 | 5.9 |
| 15.6 | 1.52 | 1.52 | 1.38 | 0.03 | -0.01 | 0.01 | 1.16 | 1.23 | 1.28 | 0.10 | 0.02 | -0.02 | 1.302 | 0.471 | 74.41 | 5.7 |
| 15.7 | 1.55 | 1.54 | 1.43 | 0.00 | -0.02 | 0.01 | 1.19 | 1.26 | 1.22 | 0.11 | 0.02 | -0.01 | 1.312 | 0.465 | 73.99 | 5.7 |
| 15.8 | 1.57 | 1.55 | 1.51 | -0.03 | -0.01 | 0.01 | 1.22 | 1.28 | 1.22 | 0.09 | -0.01 | 0.00 | 1.327 | 0.467 | 74.76 | 5.8 |
| 15.9 | 1.57 | 1.53 | 1.55 | -0.05 | 0.01 | 0.00 | 1.29 | 1.35 | 1.28 | 0.07 | 0.00 | 0.00 | 1.337 | 0.489 | 78.76 | 6.2 |
| 16.0 | 1.50 | 1.44 | 1.55 | -0.06 | 0.01 | 0.00 | 1.34 | 1.35 | 1.36 | 0.03 | 0.01 | 0.00 | 1.325 | 0.509 | 82.50 | 6.4 |
| 16.1 | 1.45 | 1.42 | 1.49 | -0.03 | 0.01 | -0.01 | 1.33 | 1.32 | 1.41 | 0.01 | 0.01 | 0.00 | 1.311 | 0.516 | 84.21 | 6.5 |
| 16.2 | 1.41 | 1.40 | 1.45 | -0.02 | 0.01 | -0.01 | 1.33 | 1.33 | 1.43 | 0.00 | 0.02 | -0.01 | 1.302 | 0.524 | 86.00 | 6.6 |
| 16.3 | 1.36 | 1.36 | 1.38 | 0.00 | 0.00 | 0.00 | 1.32 | 1.31 | 1.46 | -0.01 | 0.04 | -0.02 | 1.284 | 0.532 | 87.86 | 6.6 |
| 16.4 | 1.33 | 1.35 | 1.28 | 0.03 | -0.04 | 0.02 | 1.30 | 1.31 | 1.45 | 0.02 | 0.03 | -0.02 | 1.268 | 0.533 | 88.58 | 6.6 |
| 16.5 | 1.28 | 1.30 | 1.25 | 0.02 | -0.04 | 0.02 | 1.28 | 1.32 | 1.35 | 0.06 | -0.02 | 0.01 | 1.247 | 0.527 | 88.19 | 6.4 |
| 16.6 | 1.26 | 1.26 | 1.30 | -0.01 | 0.00 | 0.00 | 1.23 | 1.28 | 1.33 | 0.07 | -0.02 | 0.01 | 1.240 | 0.517 | 86.93 | 6.1 |
| 16.7 | 1.25 | 1.22 | 1.26 | -0.04 | 0.00 | 0.00 | 1.21 | 1.25 | 1.38 | 0.06 | 0.00 | 0.00 | 1.232 | 0.519 | 87.90 | 6.2 |
| 16.8 | 1.23 | 1.19 | 1.17 | -0.05 | 0.00 | 0.00 | 1.18 | 1.20 | 1.35 | 0.03 | 0.01 | -0.01 | 1.209 | 0.513 | 87.36 | 6.0 |
| 16.9 | 1.22 | 1.19 | 1.16 | -0.05 | -0.02 | 0.01 | 1.14 | 1.15 | 1.26 | 0.01 | 0.03 | -0.02 | 1.197 | 0.494 | 84.59 | 5.6 |
| 17.0 | 1.20 | 1.18 | 1.18 | -0.04 | -0.04 | 0.02 | 1.10 | 1.09 | 1.20 | 0.00 | -0.01 | 0.00 | 1.188 | 0.475 | 81.77 | 5.2 |
| 17.1 | 1.23 | 1.22 | 1.25 | -0.02 | -0.02 | 0.01 | 1.03 | 1.01 | 1.16 | -0.02 | 0.00 | 0.00 | 1.195 | 0.445 | 77.20 | 4.7 |
| 17.2 | 1.28 | 1.30 | 1.31 | 0.01 | -0.03 | 0.02 | 0.99 | 0.98 | 1.21 | -0.01 | 0.01 | 0.00 | 1.219 | 0.435 | 75.90 | 4.7 |
| 17.3 | 1.35 | 1.36 | 1.28 | 0.01 | -0.05 | 0.03 | 0.99 | 1.01 | 1.28 | 0.02 | -0.01 | 0.00 | 1.235 | 0.442 | 77.44 | 4.9 |
| 17.4 | 1.39 | 1.38 | 1.23 | -0.02 | -0.06 | 0.04 | 1.03 | 1.05 | 1.28 | 0.03 | -0.03 | 0.02 | 1.241 | 0.452 | 79.73 | 5.1 |
| 17.5 | 1.39 | 1.39 | 1.21 | -0.01 | -0.04 | 0.02 | 1.08 | 1.08 | 1.27 | 0.00 | -0.06 | 0.04 | 1.242 | 0.462 | 81.86 | 5.2 |
| 17.6 | 1.37 | 1.39 | 1.18 | 0.01 | -0.02 | 0.01 | 1.09 | 1.11 | 1.28 | 0.02 | -0.06 | 0.04 | 1.238 | 0.470 | 83.78 | 5.3 |
| 17.7 | 1.37 | 1.36 | 1.13 | -0.01 | -0.01 | 0.01 | 1.11 | 1.14 | 1.26 | 0.03 | -0.06 | 0.04 | 1.230 | 0.475 | 85.23 | 5.4 |
| 17.8 | 1.34 | 1.33 | 1.11 | -0.01 | 0.00 | 0.00 | 1.13 | 1.15 | 1.23 | 0.01 | -0.07 | 0.05 | 1.221 | 0.479 | 86.50 | 5.4 |
| 17.9 | 1.32 | 1.32 | 1.09 | 0.00 | 0.02 | -0.01 | 1.11 | 1.13 | 1.19 | 0.02 | -0.06 | 0.04 | 1.209 | 0.472 | 85.61 | 5.3 |
| 18.0 | 1.34 | 1.33 | 1.10 | -0.01 | 0.02 | -0.01 | 1.10 | 1.14 | 1.14 | 0.04 | -0.05 | 0.04 | 1.213 | 0.465 | 84.83 | 5.2 |
| 18.1 | 1.33 | 1.30 | 1.13 | -0.04 | 0.03 | -0.02 | 1.13 | 1.15 | 1.15 | 0.03 | -0.07 | 0.05 | 1.214 | 0.471 | 86.41 | 5.3 |
| 18.2 | 1.30 | 1.27 | 1.11 | -0.03 | 0.06 | -0.04 | 1.13 | 1.12 | 1.17 | -0.01 | -0.06 | 0.04 | 1.205 | 0.472 | 87.05 | 5.3 |
| 18.3 | 1.30 | 1.31 | 1.08 | 0.02 | 0.08 | -0.05 | 1.12 | 1.11 | 1.15 | 0.00 | -0.04 | 0.02 | 1.204 | 0.468 | 86.86 | 5.2 |
| 18.4 | 1.30 | 1.31 | 1.07 | 0.01 | 0.08 | -0.05 | 1.13 | 1.16 | 1.12 | 0.05 | -0.01 | 0.01 | 1.203 | 0.473 | 88.15 | 5.3 |
| 18.5 | 1.28 | 1.27 | 1.04 | -0.02 | 0.06 | -0.04 | 1.14 | 1.17 | 1.09 | 0.05 | 0.02 | -0.01 | 1.192 | 0.474 | 88.97 | 5.3 |
| 19.0 | 1.16 | 1.12 | 1.11 | -0.05 | 0.03 | -0.02 | 1.14 | 1.11 | 1.14 | -0.03 | 0.05 | -0.04 | 1.168 | 0.483 | 93.04 | 5.3 |
| 19.5 | 1.05 | 1.08 | 0.98 | 0.03 | 0.00 | 0.00 | 0.97 | 0.99 | 0.96 | 0.02 | -0.01 | 0.01 | 1.108 | 0.438 | 86.57 | 4.4 |
| 20.0 | 1.21 | 1.18 | 1.09 | -0.04 | 0.04 | -0.03 | 0.81 | 0.84 | 0.80 | 0.04 | 0.00 | 0.00 | 1.136 | 0.360 | 72.99 | 3.2 |
| 20.5 | 1.37 | 1.35 | 1.24 | -0.03 | 0.03 | -0.03 | 0.82 | 0.81 | 0.77 | -0.01 | 0.02 | -0.01 | 1.196 | 0.334 | 69.42 | 3.1 |
| 21.0 | 1.46 | 1.45 | 1.34 | -0.03 | -0.02 | 0.02 | 0.88 | 0.90 | 0.84 | 0.04 | 0.02 | -0.01 | 1.242 | 0.352 | 74.91 | 3.6 |
| 21.5 | 1.42 | 1.39 | 1.38 | -0.06 | -0.04 | 0.03 | 1.01 | 0.98 | 1.05 | -0.04 | 0.00 | 0.00 | 1.249 | 0.406 | 88.45 | 4.4 |
| 22.0 | 1.53 | 1.53 | 1.39 | -0.01 | -0.01 | 0.01 | 1.16 | 1.11 | 1.03 | -0.10 | -0.01 | 0.01 | 1.291 | 0.426 | 94.95 | 4.9 |
| 22.5 | 1.61 | 1.64 | 1.51 | 0.07 | 0.07 | -0.05 | 1.50 | 1.47 | 1.43 | -0.08 | 0.01 | 0.00 | 1.369 | 0.536 | 122.16 | 7.2 |
| 23.0 | 1.30 | 1.35 | 1.35 | 0.09 | 0.00 | 0.00 | 1.67 | 1.72 | 1.36 | 0.07 | 0.02 | -0.01 | 1.305 | 0.607 | 141.45 | 8.1 |
| 23.5 | 1.11 | 1.11 | 1.11 | -0.01 | -0.03 | 0.02 | 1.68 | 1.73 | 1.31 | 0.06 | 0.05 | -0.05 | 1.232 | 0.639 | 152.13 | 8.6 |
| 24.0 | 0.58 | 0.55 | 0.92 | -0.04 | -0.05 | 0.03 | 1.62 | 1.62 | 1.52 | 0.01 | 0.00 | 0.00 | 1.098 | 0.723 | 175.85 | 11.0 |
| 24.5 | 0.65 | 0.67 | 0.78 | 0.04 | -0.04 | 0.03 | 1.51 | 1.50 | 1.54 | -0.04 | 0.02 | -0.01 | 1.089 | 0.698 | 173.35 | 10.2 |
| 25.0 | 0.38 | 0.40 | 0.49 | 0.03 | 0.00 | 0.00 | 1.29 | 1.30 | 1.38 | 0.02 | 0.04 | -0.02 | 0.951 | 0.695 | 176.21 | 11.4 |

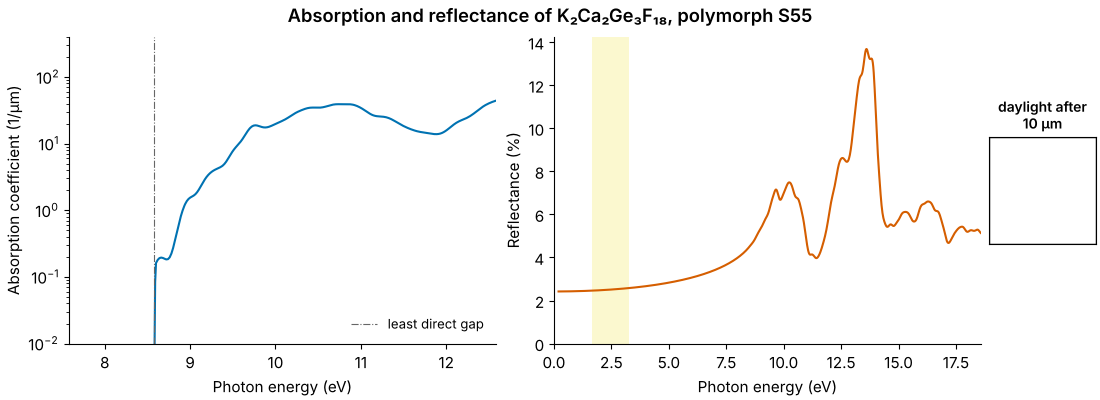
The absorption coefficient of the mean permittivity (left), and the reflectance face on as a mean over polarisations, smoothed by 0.05 eV (middle), moved up by 1.57 eV to HSE06's gap. Yellow marks the visible range. The square is the colour of daylight after 10 µm of the crystal, with no loss to reflection.

Daylight that has passed 10 µm of the crystal has the CIELAB coordinates L* 100, a* 0, b* 0, which is colourless. With no shift it has L* 100, a* 0, b* 0, which is colourless. Daylight and the eye are the CIE's standards, D65 and the observer of 1931.

These are the most prominent peaks of the mean ε₂ between bands below 19 eV, after smoothing by 0.1 eV. The shares are those of the transitions within 0.25 eV of each, by the shells on which they start and end.

| Energy (eV) | ε₂ | Largest shares |
| --- | --- | --- |
| 10.70 | 1.09 | F p → Ge s 43%, F p → F p 33% and F p → F s 9% |
| 13.60 | 2.51 | F p → Ca d 34%, F p → F p 19% and F p → Ge s 19% |

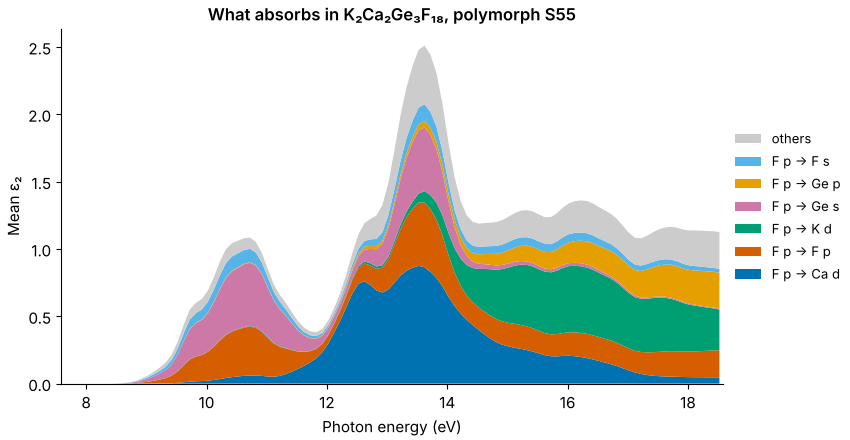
The mean ε₂, moved up by 1.57 eV to HSE06's gap, smoothed by 0.1 eV and split by the shells on which its transitions start and end. The shares are those at the coarser mesh's points, by the states' weights in the atoms' spheres.

#### Energy loss and films

A fast electron loses energy in proportion to −Im(1/ε), which peaks at a plasmon, where ε₁ passes through zero. A peak at which ε₁ stays far from zero comes from transitions between bands, and the main plasmon can lie above the range shown. Local fields, which are left out, move such peaks, and transitions above 30 eV count here only by their static part. The curve is highest near the end of its range, and isn't reliable there, since local fields can damp such a rise strongly and the calculated bands are running out.

A free-standing film of thickness d passes the share |(1 − r²) e^(iδ) / (1 − r² e^(2iδ))|² of the light, with r = (√ε − 1)/(√ε + 1) and δ = 2π √ε d/λ. The table gives it in %, for the mean permittivity.

| Wavelength (nm) | 50 nm | 200 nm | 1000 nm |
| --- | --- | --- | --- |
| 193 | 93.4 | 99.9 | 98.0 |
| 248 | 89.7 | 93.8 | 92.0 |
| 355 | 91.1 | 90.4 | 96.4 |
| 405 | 92.3 | 91.8 | 96.9 |
| 486 | 94.0 | 98.3 | 92.6 |
| 589 | 95.5 | 99.5 | 92.7 |
| 656 | 96.3 | 97.6 | 96.9 |
| 1064 | 98.4 | 90.7 | 91.2 |
| 1550 | 99.2 | 92.4 | 95.6 |
| 2500 | 99.7 | 96.1 | 99.1 |

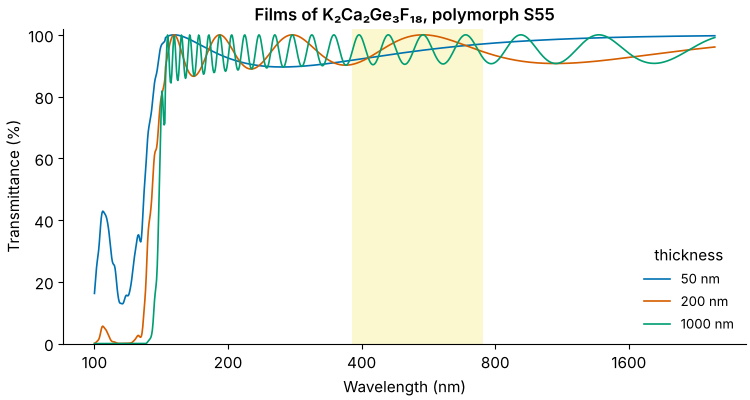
The transmittance of free-standing films of fine grains, with their interference fringes, moved up by 1.57 eV to HSE06's gap. Yellow marks the visible range.

#### Refractive index

Under the gap the principal indices are the roots of the tensor's eigenvalues, and the birefringence is the greatest less the least. The lattice's part, which lowers the index in the infrared, is left out.

| Wavelength (nm) | Least | Middle | Greatest | Mean | Birefringence |
| --- | --- | --- | --- | --- | --- |
| 193 | 1.430 | 1.435 | 1.440 | 1.435 | 0.010 |
| 248 | 1.400 | 1.404 | 1.409 | 1.404 | 0.009 |
| 355 | 1.380 | 1.385 | 1.389 | 1.385 | 0.008 |
| 405 | 1.377 | 1.381 | 1.385 | 1.381 | 0.008 |
| 486 | 1.373 | 1.377 | 1.381 | 1.377 | 0.008 |
| 589 | 1.370 | 1.374 | 1.378 | 1.374 | 0.008 |
| 656 | 1.369 | 1.373 | 1.377 | 1.373 | 0.008 |
| 1064 | 1.366 | 1.370 | 1.374 | 1.370 | 0.008 |
| 1550 | 1.365 | 1.369 | 1.373 | 1.369 | 0.008 |
| 2500 | 1.365 | 1.369 | 1.373 | 1.369 | 0.008 |
| 5000 | 1.365 | 1.368 | 1.372 | 1.368 | 0.008 |

The Abbe number is (n₅₈₉ − 1)/(n₄₈₆ − n₆₅₆) = 0.3740/0.00386 = 97. Infrared phonons and excitons, which are missing, would both lower it.

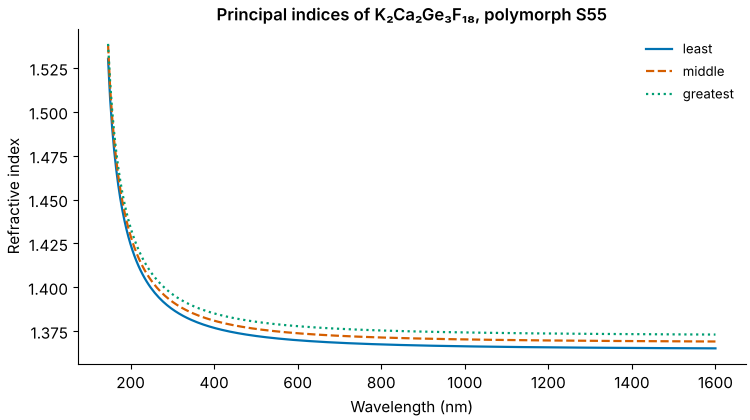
The three principal refractive indices where the crystal doesn't absorb by direct transitions, moved up by 1.57 eV to HSE06's gap. The lattice's part is left out.

Up to 6.44 eV the mean permittivity fits Sellmeier's form n² = 1.3278 + 0.5448 λ²/(λ² − 0.00953), with λ in µm, and misses by 9.5e-05 as a root mean square. From it come the group index, n − λ dn/dλ, and the dispersion of the group velocity, λ³/(2πc²) d²n/dλ². The lattice's part, which turns the dispersion negative in the infrared, is left out.

| Wavelength (nm) | Index | Group index | Dispersion (fs²/mm) |
| --- | --- | --- | --- |
| 193 | 1.435 | 1.611 | 255 |
| 248 | 1.404 | 1.489 | 136 |
| 355 | 1.385 | 1.419 | 72 |
| 405 | 1.381 | 1.406 | 60 |
| 486 | 1.377 | 1.394 | 47 |
| 589 | 1.374 | 1.386 | 37 |
| 656 | 1.373 | 1.382 | 33 |
| 1064 | 1.370 | 1.374 | 19 |
| 1550 | 1.369 | 1.371 | 13 |
| 2500 | 1.369 | 1.369 | 8 |

#### Excitons

The gap is indirect, so this is the exciton between the two band edges, and not the one that light makes directly. The band structure's run gave the edges' curvatures along x, y and z, as inverse masses in units of the free electron's: 0.058, 0.073, 0.037 for holes and 1.480, 1.480, 1.470 for electrons. Their means are 0.056 and 1.477, so the reduced mass is μ = 1/(0.056 + 1.477) = 0.652. With the electronic permittivity ε = 1.87, the hydrogen model binds an exciton by 13.606 eV × μ/ε² = 2532 meV, at a radius of 0.529 Å × ε/μ = 1.5 Å. That radius is under 8 Å, the least at which the model is trusted here, so the number only says that the exciton is tightly bound.

#### Error bars

Each value was found again from the coarser mesh's spectrum, and with the gap raised by its own error bar. Its error bar is the root of the sum of the two changes' squares. That covers the sampling of the Brillouin zone alone. The last column has each value with r²SCAN+rVV10's own gap, and so shows how much it hangs on the functional. Neither covers excitons, local fields or the lattice's motion.

|  | Finer mesh | Coarser mesh | Gap raised by its error bar | ± | With no shift |
| --- | --- | --- | --- | --- | --- |
| Mean electronic permittivity after the shift | 1.872 | 1.873 | 1.872 | 0.001 | 1.963 |
| Least principal permittivity | 1.862 | 1.862 | 1.861 | 0.001 | 1.951 |
| Greatest principal permittivity | 1.883 | 1.883 | 1.882 | 0.001 | 1.975 |
| Mean index at 589 nm | 1.3740 | 1.3741 | 1.3737 | 0.0003 | 1.4091 |
| Birefringence at 589 nm without local fields | 0.0080 | 0.0080 | 0.0080 | 0.0000 | 0.0090 |
| Abbe number | 96.8 | 96.8 | 97.1 | 0.3 | 73.3 |
| Energy at which absorption first reaches 1 per µm (eV) | 8.913 | 8.930 | 8.930 | 0.024 | 7.366 |
| Absorption 0.5 eV above the least direct gap (1/µm) | 1.86 | 1.89 | 1.86 | 0.03 | 1.52 |
| Absorption 1 eV above the least direct gap (1/µm) | 10.26 | 5.93 | 10.29 | 4.33 | 8.52 |
| Reflectance at 589 nm (%) | 2.48 | 2.48 | 2.48 | 0.00 | 2.88 |

The error bar of HSE06's gaps is the 0.0176 eV between its two meshes, and covers the mesh alone.

#### Limits

The shift rests on HSE06. Another hybrid can give another gap, which the error bars don't cover.

The exciton's radius is too small for the hydrogen model, so its binding is only a rough size.

Local fields differ between the axes, so they can change the birefringence by far more than its error bar here. A self-consistent response to a field includes them, and this spectrum doesn't.

Gaussians at a few k-points give the absorption just above the edge as separate bumps, and what they spill under the least direct gap is cut from ε₂ but kept in ε₁. So the onset and any thin film's efficiency are rough.



Further known sources of error: the limited number of empty bands.

## Carrier masses of K2Ca2Ge3F18 (S55)

The bands are VASP's, in r²SCAN, with a Hubbard U where the polymorph has one.

The values are those of state S55, which stands for the polymorph.

### The bands

The cell, in Å, is the one relaxed in r²SCAN+rVV10, with 50 atoms. Tensors below are in its Cartesian frame, directions in square brackets are the nearest short multiples of its vectors, within 8°, and k-points are fractions of its reciprocal vectors.

```
    9.5940     0.0012    -0.0008
   -3.2102     9.0437    -0.0019
   -3.3858    -4.3726     7.9588
```

The density was found in r²SCAN without spin–orbit coupling, in VASP, with plane waves to 500 eV on a 4×4×4 mesh. rVV10, which serves the forces, is left out.

VASP printed these iterations, with the energy, its change and the residuals:

```
       N       E                     dE             d eps       ncg     rms          rms(c)
DAV:   1    -0.435545914000E+03   -0.43555E+03   -0.93363E+00 26032   0.188E+01    0.335E+00
DAV:   2    -0.435545666912E+03    0.24709E-03   -0.10149E+00 30024   0.608E+00    0.322E+00
DAV:   3    -0.435536928318E+03    0.87386E-02   -0.15567E-01 32200   0.216E+00    0.220E+00
DAV:   4    -0.435539374071E+03   -0.24458E-02   -0.17109E-02 27944   0.128E+00    0.866E-01
DAV:   5    -0.435538096872E+03    0.12772E-02   -0.12494E-02 31768   0.899E-01    0.221E-01
DAV:   6    -0.435538635233E+03   -0.53836E-03   -0.36840E-03 28696   0.306E-01    0.204E-01
DAV:   7    -0.435538724057E+03   -0.88824E-04   -0.33782E-04 17112   0.957E-02    0.175E-01
DAV:   8    -0.435538840677E+03   -0.11662E-03   -0.15480E-04 14256   0.307E-01    0.444E-02
DAV:   9    -0.435538862643E+03   -0.21966E-04   -0.67384E-05 12096   0.101E-01    0.341E-02
DAV:  10    -0.435538846088E+03    0.16556E-04   -0.42391E-05 11536   0.503E-02    0.199E-02
DAV:  11    -0.435538844311E+03    0.17770E-05   -0.19786E-05 11288   0.388E-02
   1 F= -.43553884E+03 E0= -.43553884E+03  d E =-.108370E-36
```

Transport needs the bands' slopes within a few kT of each edge, which a uniform mesh smooths over where a valley is narrow. So the levels were found on a 6×6×6 mesh, and its spacing was then halved, up to three times, wherever a band bends sharply near an edge. That gave 183 distinct k-points, 112 of them on the uniform mesh. 46 valence and 4 conduction bands come within 1.2 eV of the edges, and BoltzTraP2 fitted each by a Fourier series that reaches 88 Å in real space. The density, the levels and the fit took 12068 s on 16 CPUs (AMD EPYC).

These are the levels in eV that VASP returned at the 160 k-points that come nearest to either edge, with the nearest first. V1 is the highest valence level and C1 the lowest conduction level.

| k | V3 | V2 | V1 | C1 | C2 | C3 |
| --- | --- | --- | --- | --- | --- | --- |
| (0, 0.5, 0.5) | −1.8344 | −1.7622 | −1.6870 | 6.0067 | 6.1071 | 6.4543 |
| (0, 0, 0) | −1.8197 | −1.7479 | −1.7046 | 5.3625 | 6.4171 | 6.6171 |
| (0.5, 0, 0) | −1.8369 | −1.7625 | −1.6871 | 6.0073 | 6.1057 | 6.4528 |
| (0.167, 0.333, −0.333) | −1.8300 | −1.7603 | −1.6876 | 5.7904 | 6.3364 | 6.4635 |
| (0.333, 0.167, −0.167) | −1.8312 | −1.7605 | −1.6876 | 5.7904 | 6.3353 | 6.4632 |
| (0.333, 0.167, 0) | −1.8349 | −1.7584 | −1.6892 | 5.9243 | 6.2505 | 6.4066 |
| (0.167, 0.333, 0.5) | −1.8330 | −1.7586 | −1.6893 | 5.9244 | 6.2516 | 6.4079 |
| (0, 0.5, 0.333) | −1.8307 | −1.7570 | −1.6894 | 5.9283 | 6.2351 | 6.4341 |
| (0.167, 0.333, −0.167) | −1.8282 | −1.7560 | −1.6896 | 5.7887 | 6.3155 | 6.4979 |
| (0.5, 0, 0.167) | −1.8337 | −1.7577 | −1.6896 | 5.9285 | 6.2340 | 6.4338 |
| (0.167, 0.167, −0.167) | −1.8332 | −1.7550 | −1.6897 | 5.5481 | 6.3898 | 6.5671 |
| (0.333, 0.167, −0.333) | −1.8288 | −1.7569 | −1.6899 | 5.7889 | 6.3159 | 6.5007 |
| (0.333, 0, 0) | −1.8380 | −1.7584 | −1.6903 | 5.7156 | 6.3307 | 6.4954 |
| (0, 0.333, −0.333) | −1.8365 | −1.7579 | −1.6905 | 5.7157 | 6.3317 | 6.4968 |
| (0, 0.333, −0.167) | −1.8302 | −1.7528 | −1.6913 | 5.6342 | 6.3664 | 6.5411 |
| (0.333, 0, −0.167) | −1.8326 | −1.7534 | −1.6913 | 5.6343 | 6.3657 | 6.5440 |
| (0.5, 0.167, 0) | −1.8372 | −1.7572 | −1.6920 | 5.9315 | 6.2507 | 6.4190 |
| (0.167, 0.167, 0) | −1.8350 | −1.7531 | −1.6921 | 5.6311 | 6.3687 | 6.5236 |
| (0.167, 0.5, 0.333) | −1.8360 | −1.7569 | −1.6921 | 5.9315 | 6.2517 | 6.4196 |
| (0.5, 0.167, −0.167) | −1.8372 | −1.7621 | −1.6922 | 6.0594 | 6.1572 | 6.4154 |
| (0.167, 0.5, 0.5) | −1.8359 | −1.7619 | −1.6923 | 6.0587 | 6.1589 | 6.4160 |
| (0.167, 0.167, −0.333) | −1.8344 | −1.7533 | −1.6924 | 5.6313 | 6.3695 | 6.5267 |
| (0.333, 0.333, −0.333) | −1.8311 | −1.7630 | −1.6931 | 5.9906 | 6.3244 | 6.4209 |
| (0.167, 0.083, −0.083) | −1.8343 | −1.7528 | −1.6936 | 5.4810 | 6.4002 | 6.5906 |
| (0.333, 0.333, −0.167) | −1.8327 | −1.7587 | −1.6937 | 6.0447 | 6.2733 | 6.3492 |
| (0, 0.25, −0.167) | −1.8328 | −1.7525 | −1.6938 | 5.5271 | 6.3938 | 6.5763 |
| (0.083, 0.167, −0.167) | −1.8344 | −1.7525 | −1.6938 | 5.4810 | 6.4005 | 6.5915 |
| (0.25, 0, −0.083) | −1.8341 | −1.7529 | −1.6938 | 5.5271 | 6.3932 | 6.5779 |
| (0.333, 0.333, 0.5) | −1.8342 | −1.7593 | −1.6939 | 6.0445 | 6.2743 | 6.3506 |
| (0.083, 0.167, −0.083) | −1.8325 | −1.7517 | −1.6940 | 5.4805 | 6.3990 | 6.5892 |
| (0.167, 0.083, −0.167) | −1.8339 | −1.7518 | −1.6941 | 5.4806 | 6.3991 | 6.5936 |
| (0.25, 0, 0) | −1.8374 | −1.7546 | −1.6941 | 5.5711 | 6.3842 | 6.5534 |
| (0.167, 0.333, 0) | −1.8273 | −1.7492 | −1.6942 | 5.9211 | 6.2198 | 6.4506 |
| (0, 0.333, 0.5) | −1.8340 | −1.7560 | −1.6943 | 5.9212 | 6.2488 | 6.4262 |
| (0.333, 0, 0.167) | −1.8364 | −1.7565 | −1.6943 | 5.9211 | 6.2481 | 6.4247 |
| (0, 0.25, −0.25) | −1.8374 | −1.7541 | −1.6943 | 5.5711 | 6.3849 | 6.5553 |
| (0, 0.5, 0.167) | −1.8235 | −1.7482 | −1.6945 | 5.9256 | 6.2055 | 6.4904 |
| (0.167, 0.333, 0.333) | −1.8292 | −1.7495 | −1.6946 | 6.1015 | 6.2052 | 6.3568 |
| (0.333, 0.167, 0.167) | −1.8305 | −1.7496 | −1.6946 | 6.1023 | 6.2033 | 6.3559 |
| (0.333, 0.167, 0.5) | −1.8284 | −1.7501 | −1.6947 | 5.9214 | 6.2206 | 6.4530 |
| (0, 0.25, −0.083) | −1.8281 | −1.7500 | −1.6947 | 5.5255 | 6.3897 | 6.5765 |
| (0.167, 0.083, 0) | −1.8354 | −1.7526 | −1.6947 | 5.5253 | 6.3928 | 6.5679 |
| (0.083, 0.167, −0.25) | −1.8366 | −1.7523 | −1.6948 | 5.5254 | 6.3934 | 6.5713 |
| (0.167, 0.5, −0.333) | −1.8293 | −1.7574 | −1.6949 | 6.0452 | 6.2324 | 6.4086 |
| (0.5, 0, 0.333) | −1.8270 | −1.7492 | −1.6950 | 5.9260 | 6.2058 | 6.4919 |
| (0.25, 0, −0.167) | −1.8306 | −1.7503 | −1.6950 | 5.5256 | 6.3895 | 6.5817 |
| (0.5, 0.167, −0.333) | −1.8319 | −1.7582 | −1.6951 | 6.0456 | 6.2318 | 6.4086 |
| (0.167, 0.5, 0.167) | −1.8251 | −1.7477 | −1.6952 | 5.8654 | 6.3152 | 6.4592 |
| (0.5, 0.167, 0.167) | −1.8270 | −1.7482 | −1.6953 | 5.8656 | 6.3139 | 6.4617 |
| (0.083, 0.167, 0) | −1.8308 | −1.7500 | −1.6956 | 5.5238 | 6.3893 | 6.5708 |
| (0.167, 0.083, −0.25) | −1.8332 | −1.7500 | −1.6959 | 5.5239 | 6.3898 | 6.5752 |
| (0.333, 0.333, 0) | −1.8284 | −1.7496 | −1.6960 | 6.1446 | 6.2074 | 6.2738 |
| (0, 0.333, 0) | −1.8226 | −1.7463 | −1.6962 | 5.7086 | 6.3060 | 6.5359 |
| (0.333, 0.333, 0.333) | −1.8295 | −1.7501 | −1.6963 | 6.1441 | 6.2080 | 6.2756 |
| (0.333, 0, −0.333) | −1.8255 | −1.7469 | −1.6967 | 5.7089 | 6.3064 | 6.5401 |
| (0, 0.25, 0) | −1.8244 | −1.7473 | −1.6969 | 5.5666 | 6.3739 | 6.5637 |
| (0, 0.5, 0) | −1.8197 | −1.7440 | −1.6971 | 6.0242 | 6.0501 | 6.5162 |
| (0.25, 0, −0.25) | −1.8274 | −1.7475 | −1.6973 | 5.5667 | 6.3740 | 6.5684 |
| (0.167, 0.333, 0.167) | −1.8249 | −1.7441 | −1.6978 | 6.1203 | 6.1545 | 6.4059 |
| (0.5, 0, 0.5) | −1.8231 | −1.7451 | −1.6978 | 6.0234 | 6.0520 | 6.5197 |
| (0.333, 0.333, 0.167) | −1.8255 | −1.7447 | −1.6980 | 6.1337 | 6.1849 | 6.3537 |
| (0.167, 0.5, −0.167) | −1.8233 | −1.7490 | −1.6981 | 6.0764 | 6.1008 | 6.4826 |
| (0.333, 0.167, 0.333) | −1.8265 | −1.7447 | −1.6982 | 6.1206 | 6.1547 | 6.4079 |
| (0.167, 0.5, 0) | −1.8202 | −1.7440 | −1.6985 | 5.9233 | 6.2189 | 6.4635 |
| (0.5, 0.167, 0.5) | −1.8259 | −1.7500 | −1.6985 | 6.0759 | 6.1023 | 6.4855 |
| (0, 0.167, −0.083) | −1.8275 | −1.7497 | −1.6986 | 5.4347 | 6.4079 | 6.6054 |
| (0.083, 0.083, −0.083) | −1.8291 | −1.7501 | −1.6986 | 5.4108 | 6.4103 | 6.6135 |
| (0.167, 0, −0.083) | −1.8288 | −1.7499 | −1.6987 | 5.4347 | 6.4078 | 6.6108 |
| (0.25, −0.083, 0) | −1.8320 | −1.7518 | −1.6987 | 5.5283 | 6.3971 | 6.5849 |
| (0.083, −0.25, 0.167) | −1.8311 | −1.7513 | −1.6988 | 5.5283 | 6.3977 | 6.5853 |
| (0.167, 0, 0) | −1.8315 | −1.7512 | −1.6989 | 5.4584 | 6.4052 | 6.6004 |
| (0.333, −0.167, 0) | −1.8308 | −1.7511 | −1.6989 | 5.6380 | 6.3801 | 6.5491 |
| (0.083, −0.25, 0.083) | −1.8251 | −1.7487 | −1.6989 | 5.5045 | 6.4001 | 6.5889 |
| (0.25, −0.083, −0.083) | −1.8270 | −1.7490 | −1.6989 | 5.5046 | 6.3997 | 6.5940 |
| (0, 0.167, −0.167) | −1.8318 | −1.7507 | −1.6990 | 5.4585 | 6.4057 | 6.6042 |
| (0.167, 0.167, 0.167) | −1.8296 | −1.7466 | −1.6990 | 5.8506 | 6.3277 | 6.4427 |
| (0.167, −0.333, 0.167) | −1.8296 | −1.7507 | −1.6990 | 5.6380 | 6.3809 | 6.5487 |
| (0.5, 0.167, 0.333) | −1.8228 | −1.7447 | −1.6990 | 5.9237 | 6.2189 | 6.4668 |
| (0.083, 0.083, 0) | −1.8287 | −1.7496 | −1.6991 | 5.4338 | 6.4073 | 6.6007 |
| (0.167, 0.167, 0.5) | −1.8297 | −1.7467 | −1.6994 | 5.8509 | 6.3288 | 6.4449 |
| (0.083, 0.083, −0.167) | −1.8303 | −1.7493 | −1.6994 | 5.4339 | 6.4075 | 6.6046 |
| (0, 0.167, 0) | −1.8247 | −1.7476 | −1.6997 | 5.4562 | 6.4034 | 6.5937 |
| (0.167, 0, −0.167) | −1.8271 | −1.7476 | −1.6999 | 5.4563 | 6.4035 | 6.5982 |
| (0.5, 0.333, −0.167) | −1.8345 | −1.7566 | −1.7000 | 6.0502 | 6.2827 | 6.3680 |
| (0, 0.333, 0.333) | −1.8262 | −1.7470 | −1.7001 | 6.1002 | 6.2021 | 6.3232 |
| (0.333, 0.5, 0.333) | −1.8348 | −1.7566 | −1.7002 | 6.0502 | 6.2837 | 6.3683 |
| (0.083, −0.25, 0) | −1.8211 | −1.7456 | −1.7002 | 5.5242 | 6.3932 | 6.5789 |
| (0.333, 0, 0.333) | −1.8283 | −1.7477 | −1.7004 | 6.1006 | 6.2019 | 6.3225 |
| (0.333, −0.167, 0.167) | −1.8415 | −1.7568 | −1.7004 | 5.7917 | 6.3457 | 6.4854 |
| (0.167, 0, 0.083) | −1.8339 | −1.7509 | −1.7004 | 5.5254 | 6.3960 | 6.5717 |
| (0.5, 0.333, −0.333) | −1.8389 | −1.7633 | −1.7005 | 6.1793 | 6.2862 | 6.3650 |
| (0.25, −0.083, −0.167) | −1.8236 | −1.7458 | −1.7005 | 5.5243 | 6.3930 | 6.5839 |
| (0.333, 0.5, 0.5) | −1.8386 | −1.7632 | −1.7006 | 6.1786 | 6.2887 | 6.3642 |
| (0.5, 0.333, 0) | −1.8275 | −1.7463 | −1.7006 | 5.9388 | 6.2468 | 6.4498 |
| (0.167, −0.333, 0.333) | −1.8412 | −1.7563 | −1.7007 | 5.7918 | 6.3462 | 6.4871 |
| (0, 0.167, −0.25) | −1.8356 | −1.7504 | −1.7007 | 5.5255 | 6.3965 | 6.5760 |
| (0.333, 0.5, 0.167) | −1.8272 | −1.7463 | −1.7008 | 5.9388 | 6.2473 | 6.4498 |
| (0.167, −0.333, 0) | −1.8195 | −1.7438 | −1.7009 | 5.6325 | 6.3743 | 6.5485 |
| (0.333, −0.167, −0.167) | −1.8216 | −1.7440 | −1.7011 | 5.6326 | 6.3738 | 6.5531 |
| (0.333, 0.5, −0.333) | −1.8299 | −1.7590 | −1.7012 | 6.1791 | 6.2530 | 6.4095 |
| (0.083, 0.083, 0.083) | −1.8287 | −1.7478 | −1.7013 | 5.5008 | 6.3988 | 6.5746 |
| (0, 0.333, 0.167) | −1.8211 | −1.7425 | −1.7014 | 5.9110 | 6.2221 | 6.4987 |
| (0.5, 0.333, 0.5) | −1.8312 | −1.7596 | −1.7014 | 6.1793 | 6.2526 | 6.4113 |
| (0.083, 0.083, −0.25) | −1.8309 | −1.7474 | −1.7017 | 5.5009 | 6.3993 | 6.5778 |
| (0.333, 0.5, 0) | −1.8228 | −1.7421 | −1.7018 | 5.9333 | 6.2464 | 6.4506 |
| (0.333, 0.5, −0.167) | −1.8238 | −1.7486 | −1.7019 | 6.0382 | 6.2638 | 6.3973 |
| (0, 0.167, 0.083) | −1.8229 | −1.7449 | −1.7019 | 5.5213 | 6.3930 | 6.5720 |
| (0.333, 0, 0.5) | −1.8234 | −1.7432 | −1.7020 | 5.9114 | 6.2230 | 6.4974 |
| (0.5, 0.333, 0.167) | −1.8237 | −1.7423 | −1.7020 | 5.9334 | 6.2461 | 6.4525 |
| (0.5, 0.333, 0.333) | −1.8249 | −1.7490 | −1.7022 | 6.0384 | 6.2631 | 6.4002 |
| (0.167, 0, −0.25) | −1.8254 | −1.7447 | −1.7023 | 5.5215 | 6.3934 | 6.5751 |
| (0.167, −0.25, 0.083) | −1.8244 | −1.7483 | −1.7024 | 5.5288 | 6.4001 | 6.5899 |
| (0.25, −0.167, 0) | −1.8253 | −1.7485 | −1.7024 | 5.5288 | 6.3998 | 6.5916 |
| (0.083, −0.25, −0.083) | −1.8189 | −1.7429 | −1.7025 | 5.5855 | 6.3785 | 6.5631 |
| (0.083, −0.167, 0.083) | −1.8240 | −1.7489 | −1.7027 | 5.4356 | 6.4108 | 6.6096 |
| (0.167, −0.25, 0) | −1.8202 | −1.7449 | −1.7027 | 5.5263 | 6.3994 | 6.5873 |
| (0.167, −0.083, 0) | −1.8246 | −1.7491 | −1.7027 | 5.4356 | 6.4106 | 6.6116 |
| (0.083, −0.167, 0) | −1.8207 | −1.7466 | −1.7029 | 5.4340 | 6.4103 | 6.6051 |
| (0.25, −0.167, −0.083) | −1.8215 | −1.7449 | −1.7029 | 5.5263 | 6.3991 | 6.5911 |
| (0, 0.083, 0) | −1.8219 | −1.7480 | −1.7030 | 5.3864 | 6.4143 | 6.6121 |
| (0, 0.083, −0.083) | −1.8234 | −1.7487 | −1.7030 | 5.3870 | 6.4145 | 6.6144 |
| (0.083, 0, 0) | −1.8233 | −1.7489 | −1.7030 | 5.3870 | 6.4144 | 6.6142 |
| (0.083, 0, −0.083) | −1.8226 | −1.7478 | −1.7030 | 5.3865 | 6.4144 | 6.6138 |
| (0.25, −0.083, −0.25) | −1.8212 | −1.7429 | −1.7030 | 5.5856 | 6.3786 | 6.5670 |
| (0.167, 0, 0.167) | −1.8334 | −1.7495 | −1.7031 | 5.6300 | 6.3809 | 6.5209 |
| (0.167, −0.083, −0.083) | −1.8221 | −1.7466 | −1.7031 | 5.4340 | 6.4102 | 6.6084 |
| (0, 0.167, −0.333) | −1.8343 | −1.7488 | −1.7034 | 5.6301 | 6.3814 | 6.5235 |
| (0.5, 0.5, 0.333) | −1.8313 | −1.7582 | −1.7035 | 6.1934 | 6.2452 | 6.4432 |
| (0.333, −0.333, 0) | −1.8234 | −1.7432 | −1.7036 | 5.7198 | 6.3378 | 6.5377 |
| (0.333, −0.167, 0.333) | −1.8320 | −1.7554 | −1.7036 | 6.0253 | 6.3035 | 6.3544 |
| (0.167, −0.083, 0.083) | −1.8290 | −1.7503 | −1.7036 | 5.4821 | 6.4051 | 6.5963 |
| (0.25, −0.25, 0) | −1.8222 | −1.7452 | −1.7036 | 5.5726 | 6.3910 | 6.5789 |
| (0.333, −0.333, 0.167) | −1.8327 | −1.7519 | −1.7037 | 5.7975 | 6.3431 | 6.5222 |
| (0.167, −0.333, 0.5) | −1.8309 | −1.7548 | −1.7038 | 6.0253 | 6.3039 | 6.3549 |
| (0.5, 0.5, 0.5) | −1.8423 | −1.7648 | −1.7038 | 6.2424 | 6.3466 | 6.4205 |
| (0.083, −0.167, 0.167) | −1.8292 | −1.7500 | −1.7038 | 5.4821 | 6.4054 | 6.5989 |
| (0.167, 0.167, 0.333) | −1.8272 | −1.7411 | −1.7039 | 6.0594 | 6.2665 | 6.3338 |
| (0.167, −0.167, 0) | −1.8209 | −1.7468 | −1.7039 | 5.4589 | 6.4094 | 6.6069 |
| (0.5, 0.5, 0.167) | −1.8267 | −1.7465 | −1.7039 | 6.0964 | 6.1237 | 6.4790 |
| (0.5, 0.5, 0) | −1.8254 | −1.7407 | −1.7040 | 6.0526 | 6.0746 | 6.5035 |
| (0.083, 0, 0.083) | −1.8258 | −1.7481 | −1.7043 | 5.4337 | 6.4097 | 6.5971 |
| (0.25, −0.25, −0.083) | −1.8191 | −1.7420 | −1.7043 | 5.5905 | 6.3892 | 6.5778 |
| (0.083, −0.083, 0) | −1.8200 | −1.7477 | −1.7044 | 5.3870 | 6.4155 | 6.6152 |
| (0.167, −0.167, 0.083) | −1.8254 | −1.7494 | −1.7044 | 5.4832 | 6.4068 | 6.6029 |
| (0.167, −0.333, −0.167) | −1.8170 | −1.7419 | −1.7045 | 5.7776 | 6.3320 | 6.5233 |
| (0, 0.083, −0.167) | −1.8267 | −1.7478 | −1.7045 | 5.4337 | 6.4099 | 6.5985 |
| (0, 0.083, 0.083) | −1.8222 | −1.7457 | −1.7046 | 5.4320 | 6.4097 | 6.5947 |
| (0.083, −0.167, −0.083) | −1.8193 | −1.7436 | −1.7046 | 5.4773 | 6.4048 | 6.5897 |
| (0.167, −0.167, −0.083) | −1.8189 | −1.7437 | −1.7047 | 5.4790 | 6.4070 | 6.6007 |
| (0.167, −0.083, −0.167) | −1.8208 | −1.7435 | −1.7047 | 5.4774 | 6.4049 | 6.5923 |
| (0.083, 0, −0.167) | −1.8235 | −1.7455 | −1.7049 | 5.4321 | 6.4098 | 6.5963 |
| (0.333, −0.333, −0.167) | −1.8191 | −1.7413 | −1.7050 | 5.7856 | 6.3443 | 6.5283 |
| (0.333, −0.167, −0.333) | −1.8189 | −1.7420 | −1.7050 | 5.7779 | 6.3321 | 6.5266 |
| (0.083, −0.083, 0.083) | −1.8229 | −1.7485 | −1.7050 | 5.4114 | 6.4132 | 6.6091 |
| (0.333, −0.333, 0.333) | −1.8414 | −1.7592 | −1.7052 | 5.9863 | 6.3379 | 6.4813 |
| (0, 0.167, 0.167) | −1.8220 | −1.7421 | −1.7053 | 5.6243 | 6.3782 | 6.5289 |
| (0.083, −0.083, −0.083) | −1.8196 | −1.7454 | −1.7053 | 5.4091 | 6.4134 | 6.6063 |
| (0, 0, 0.083) | −1.8210 | −1.7470 | −1.7054 | 5.3861 | 6.4150 | 6.6088 |
| (0.167, −0.333, −0.333) | −1.8216 | −1.7475 | −1.7057 | 6.0108 | 6.2903 | 6.3883 |
| (0.333, −0.333, −0.333) | −1.8206 | −1.7486 | −1.7057 | 5.9682 | 6.3504 | 6.4769 |

BoltzTraP2 returned −1.6870 eV for the valence band's top and 5.3625 eV for the conduction band's bottom. Their difference is a gap of 7.050 eV, against 6.993 eV in the run that relaxed the cell, which had rVV10 and other settings. A semilocal gap is too narrow, and a hybrid functional widens it by mixing in exact exchange. In separate runs in our DFT code, the dielectric-dependent hybrid of r²SCAN made this state's gap 5.705 eV wider than r²SCAN did, so for transport the two sides were moved that much further apart. That matters only for carriers that heat excites across it, and leaves the masses as they are.

A series can swing between its points, so 40 further k-points beside the edges were calculated and kept out of the fit:

| k | V1 calculated | V1 fitted | C1 calculated | C1 fitted |
| --- | --- | --- | --- | --- |
| (0.005, −0.012, −0.012) | −1.7046 | −1.7046 | 5.3636 | 5.3636 |
| (−0.026, −0.009, 0.045) | −1.7044 | −1.7043 | 5.3675 | 5.3675 |
| (−0.016, 0.032, −0.031) | −1.7046 | −1.7046 | 5.3669 | 5.3668 |
| (−0.068, 0.059, 0.106) | −1.7058 | −1.7058 | 5.4104 | 5.4103 |
| (0.005, −0.012, 0.155) | −1.7071 | −1.7071 | 5.4394 | 5.4394 |
| (−0.026, −0.009, 0.212) | −1.7084 | −1.7084 | 5.4888 | 5.4888 |
| (−0.016, 0.032, 0.136) | −1.7069 | −1.7069 | 5.4333 | 5.4333 |
| (−0.068, 0.059, 0.273) | −1.7115 | −1.7114 | 5.6010 | 5.6011 |
| (0.005, 0.155, −0.012) | −1.6997 | −1.6997 | 5.4406 | 5.4405 |
| (−0.026, 0.158, 0.045) | −1.7022 | −1.7022 | 5.4608 | 5.4607 |
| (−0.016, 0.199, −0.031) | −1.6985 | −1.6985 | 5.4700 | 5.4700 |
| (−0.068, 0.226, 0.106) | −1.7035 | −1.7034 | 5.5803 | 5.5802 |
| (0.005, 0.155, −0.179) | −1.6997 | −1.6997 | 5.4594 | 5.4594 |
| (−0.026, 0.158, −0.122) | −1.7007 | −1.7007 | 5.4334 | 5.4333 |
| (−0.016, 0.199, −0.198) | −1.6982 | −1.6982 | 5.4975 | 5.4977 |
| (−0.068, 0.226, −0.061) | −1.6995 | −1.6994 | 5.4796 | 5.4795 |
| (0.005, 0.488, 0.321) | −1.6902 | −1.6901 | 5.9405 | 5.9403 |
| (−0.026, 0.491, 0.378) | −1.6892 | −1.6891 | 5.9686 | 5.9672 |
| (−0.016, −0.468, 0.302) | −1.6894 | −1.6893 | 5.8755 | 5.8782 |
| (−0.068, −0.441, 0.439) | −1.6873 | −1.6872 | 5.9350 | 5.9550 |
| (0.005, 0.488, 0.488) | −1.6872 | −1.6871 | 6.0073 | 6.0054 |
| (−0.026, 0.491, −0.455) | −1.6873 | −1.6872 | 5.9845 | 5.9916 |
| (−0.016, −0.468, 0.469) | −1.6871 | −1.6870 | 5.9758 | 5.9890 |
| (−0.068, −0.441, −0.394) | −1.6892 | −1.6891 | 6.0168 | 5.9868 |
| (0.171, −0.012, −0.179) | −1.7007 | −1.7007 | 5.4662 | 5.4663 |
| (0.14, −0.009, −0.122) | −1.7011 | −1.7011 | 5.4219 | 5.4219 |
| (0.15, 0.032, −0.198) | −1.6994 | −1.6994 | 5.4682 | 5.4682 |
| (0.099, 0.059, −0.061) | −1.6991 | −1.6991 | 5.4081 | 5.4081 |
| (0.171, 0.322, −0.345) | −1.6876 | −1.6875 | 5.7850 | 5.7850 |
| (0.14, 0.325, −0.288) | −1.6875 | −1.6875 | 5.7388 | 5.7350 |
| (0.15, 0.365, −0.364) | −1.6877 | −1.6877 | 5.8343 | 5.8443 |
| (0.099, 0.392, −0.227) | −1.6895 | −1.6895 | 5.7987 | 5.8005 |
| (0.338, 0.155, −0.179) | −1.6876 | −1.6876 | 5.7789 | 5.7778 |
| (0.307, 0.158, −0.122) | −1.6875 | −1.6874 | 5.7556 | 5.7548 |
| (0.317, 0.199, −0.198) | −1.6879 | −1.6879 | 5.7935 | 5.7870 |
| (0.265, 0.226, −0.061) | −1.6893 | −1.6892 | 5.8296 | 5.8289 |
| (−0.495, −0.012, −0.012) | −1.6871 | −1.6871 | 6.0059 | 6.0051 |
| (0.474, −0.009, 0.045) | −1.6875 | −1.6875 | 6.0070 | 6.0031 |
| (0.484, 0.032, −0.031) | −1.6871 | −1.6872 | 5.9998 | 6.0026 |
| (0.432, 0.059, 0.106) | −1.6894 | −1.6894 | 6.0282 | 5.9921 |

Over all the bands, weighted by how near each level is to its edge, the root mean square miss is 0.3 meV. The series doesn't overshoot the calculated edges.

### Valleys and band edges

A valley is a minimum of a band's distance from the gap. Minima with a barrier of under 15 meV between them count as one valley, which is placed at a point of symmetry if it holds one, and its depth is that of its lowest point. These lie within 0.3 eV of their edge. Copies are those that symmetry makes, less any that are joined in that way, and more copies or bands hold more carriers at the same energy.

| Carriers | k | Depth (eV) | Copies | Bands |
| --- | --- | --- | --- | --- |
| holes | (0, 0.5, 0.5) | 0.000 | 1 | 1 |
| holes | (0, 0, 0.5) | 0.049 | 1 | 1 |
| holes | (0, 0.5, 0) | 0.129 | 1 | 1 |
| holes | (0.5, 0, 0.5) | 0.141 | 1 | 1 |
| holes | (0.5, 0.5, 0.5) | 0.197 | 1 | 1 |
| holes | (0.5, 0, 0) | 0.222 | 1 | 1 |
| holes | (0.5, 0.5, 0) | 0.258 | 1 | 2 |
| holes | (0.5, 0.5, 0.5) | 0.289 | 1 | 1 |
| electrons | (0, 0, 0) | 0.000 | 1 | 1 |

The highest valence band is 0.03 eV wide among the calculated points, and the lowest conduction band 0.88 eV.

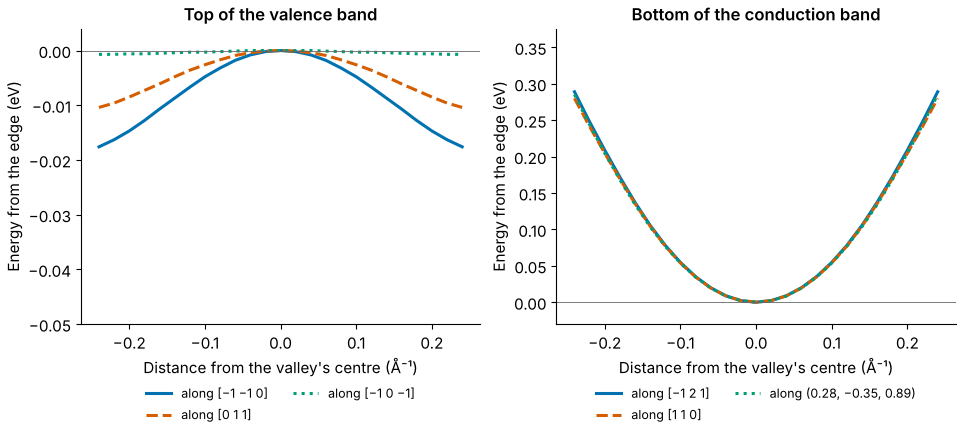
The interpolated bands of K2Ca2Ge3F18 (S55) near each edge, in r²SCAN, along the three principal axes of that side's conductivity. Thick lines are the band at the edge, and thin ones any of the next three that come into view. The two panels have their own scales.

The band at the holes' edge, in eV from that edge, through k = (0, 0.5, 0.5):

| Distance (Å⁻¹) | Along [−1 −1 0] | Along [0 1 1] | Along [−1 0 −1] |
| --- | --- | --- | --- |
| −0.24 | −0.0176 | −0.0104 | −0.0007 |
| −0.22 | −0.0163 | −0.0096 | −0.0007 |
| −0.20 | −0.0147 | −0.0085 | −0.0006 |
| −0.18 | −0.0128 | −0.0073 | −0.0006 |
| −0.16 | −0.0107 | −0.0061 | −0.0005 |
| −0.14 | −0.0087 | −0.0048 | −0.0004 |
| −0.12 | −0.0067 | −0.0036 | −0.0003 |
| −0.10 | −0.0048 | −0.0026 | −0.0003 |
| −0.08 | −0.0032 | −0.0017 | −0.0002 |
| −0.06 | −0.0018 | −0.0009 | −0.0001 |
| −0.04 | −0.0008 | −0.0004 | 0.0000 |
| −0.02 | −0.0002 | −0.0001 | 0.0000 |
| 0.00 | 0.0000 | 0.0000 | 0.0000 |
| 0.02 | −0.0002 | −0.0001 | 0.0000 |
| 0.04 | −0.0008 | −0.0004 | 0.0000 |
| 0.06 | −0.0018 | −0.0009 | −0.0001 |
| 0.08 | −0.0032 | −0.0017 | −0.0002 |
| 0.10 | −0.0048 | −0.0026 | −0.0003 |
| 0.12 | −0.0067 | −0.0036 | −0.0003 |
| 0.14 | −0.0087 | −0.0048 | −0.0004 |
| 0.16 | −0.0107 | −0.0061 | −0.0005 |
| 0.18 | −0.0128 | −0.0073 | −0.0006 |
| 0.20 | −0.0147 | −0.0085 | −0.0006 |
| 0.22 | −0.0163 | −0.0096 | −0.0007 |
| 0.24 | −0.0176 | −0.0104 | −0.0007 |

Its rise is its mean move away from the gap at ±0.04 Å⁻¹, and a parabola has m/mₑ = 3.81 eV Å² × k² over that rise. These masses are the fitted series' at this one point, and the next section's average over all the warm carriers.

| Along | Rise (meV) | Mass (mₑ) |
| --- | --- | --- |
| [−1 −1 0] | 0.80 | 7.6 |
| [0 1 1] | 0.40 | 15 |
| [−1 0 −1] | 0.00 | flat |

The band at the electrons' edge, in eV from that edge, through k = (0, 0, 0):

| Distance (Å⁻¹) | Along [−1 2 1] | Along [1 1 0] | Along (0.28, −0.35, 0.89) |
| --- | --- | --- | --- |
| −0.24 | 0.2890 | 0.2800 | 0.2852 |
| −0.22 | 0.2477 | 0.2413 | 0.2437 |
| −0.20 | 0.2089 | 0.2047 | 0.2047 |
| −0.18 | 0.1719 | 0.1694 | 0.1682 |
| −0.16 | 0.1372 | 0.1356 | 0.1343 |
| −0.14 | 0.1056 | 0.1045 | 0.1037 |
| −0.12 | 0.0781 | 0.0771 | 0.0768 |
| −0.10 | 0.0547 | 0.0539 | 0.0537 |
| −0.08 | 0.0352 | 0.0347 | 0.0346 |
| −0.06 | 0.0199 | 0.0196 | 0.0195 |
| −0.04 | 0.0088 | 0.0087 | 0.0086 |
| −0.02 | 0.0022 | 0.0022 | 0.0022 |
| 0.00 | 0.0000 | 0.0000 | 0.0000 |
| 0.02 | 0.0022 | 0.0022 | 0.0022 |
| 0.04 | 0.0088 | 0.0087 | 0.0086 |
| 0.06 | 0.0199 | 0.0196 | 0.0195 |
| 0.08 | 0.0352 | 0.0347 | 0.0346 |
| 0.10 | 0.0547 | 0.0539 | 0.0537 |
| 0.12 | 0.0781 | 0.0771 | 0.0768 |
| 0.14 | 0.1056 | 0.1045 | 0.1037 |
| 0.16 | 0.1372 | 0.1356 | 0.1343 |
| 0.18 | 0.1719 | 0.1694 | 0.1682 |
| 0.20 | 0.2089 | 0.2047 | 0.2047 |
| 0.22 | 0.2477 | 0.2413 | 0.2437 |
| 0.24 | 0.2890 | 0.2800 | 0.2852 |

Its rises and masses are found in the same way.

| Along | Rise (meV) | Mass (mₑ) |
| --- | --- | --- |
| [−1 2 1] | 8.80 | 0.69 |
| [1 1 0] | 8.70 | 0.70 |
| (0.28, −0.35, 0.89) | 8.60 | 0.71 |

### Effective masses

The mass that counts for conduction averages over every valley and band that the carriers occupy. With one time τ between collisions, σ = ne²τ/m, so the calculated σ/τ and n give the tensor 1/m without any knowledge of τ.

For holes at 300 K, BoltzTraP2 returned these densities and conductivities, with σ/τ in 10¹⁶ S/(m s):

| Fermi level into the band (eV) | Holes per cm³ | xx | xy | xz | yy | yz | zz |
| --- | --- | --- | --- | --- | --- | --- | --- |
| −0.310 | 1.32×10¹⁶ | 0.0003 | 0.0002 | −0.0001 | 0.0005 | 0.0001 | 0.0002 |
| −0.290 | 2.87×10¹⁶ | 0.0007 | 0.0004 | −0.0002 | 0.0010 | 0.0002 | 0.0004 |
| −0.270 | 6.21×10¹⁶ | 0.0014 | 0.0010 | −0.0005 | 0.0021 | 0.0004 | 0.0008 |
| −0.250 | 1.35×10¹⁷ | 0.0031 | 0.0021 | −0.0011 | 0.0046 | 0.0008 | 0.0017 |
| −0.230 | 2.92×10¹⁷ | 0.0068 | 0.0045 | −0.0024 | 0.0100 | 0.0017 | 0.0036 |
| −0.210 | 6.33×10¹⁷ | 0.0147 | 0.0098 | −0.0053 | 0.0217 | 0.0036 | 0.0079 |
| −0.190 | 1.37×10¹⁸ | 0.0319 | 0.0213 | −0.0114 | 0.0471 | 0.0078 | 0.0171 |
| −0.170 | 2.97×10¹⁸ | 0.0691 | 0.0461 | −0.0247 | 0.1019 | 0.0169 | 0.0371 |
| −0.150 | 6.43×10¹⁸ | 0.1494 | 0.0998 | −0.0535 | 0.2204 | 0.0365 | 0.0803 |
| −0.130 | 1.39×10¹⁹ | 0.3226 | 0.2152 | −0.1155 | 0.4758 | 0.0788 | 0.1734 |
| −0.110 | 3.00×10¹⁹ | 0.6933 | 0.4616 | −0.2486 | 1.0218 | 0.1697 | 0.3731 |
| −0.090 | 6.45×10¹⁹ | 1.4754 | 0.9781 | −0.5305 | 2.1711 | 0.3621 | 0.7960 |

Between those rows, the 1.0×10¹⁷ holes per cm³ of a net doping of 10¹⁷ have this σ/τ, in the same unit:

```
    0.002326     0.001554    -0.000832
    0.001554     0.003432     0.000568
   -0.000832     0.000568     0.001249
```

Dividing by ne²/mₑ = 0.2818, also in that unit, gives 1/m in 1/mₑ:

```
    0.00825     0.00552    -0.00295
    0.00552     0.01218     0.00202
   -0.00295     0.00202     0.00443
```

Its principal masses are over 30 along [1 1 0], over 30 along [0 1 1] and over 30 along [1 0 1]. The conductivity mass of grains side by side is their harmonic mean, 121 mₑ, which says only that the band is flat and its carriers are localised. The Fermi level lies 0.258 eV from the edge, inside the gap, where one parabolic band of free electrons would hold 1.18×10¹⁵ per cm³. The density-of-states mass is therefore (1.00×10¹⁷/1.18×10¹⁵)^(2/3) = 19.3 mₑ.

With four different tenths of the k-points left out of the fit, though never the two at the edges, the conductivity mass is 120.4, 120.8, 120.7 and 120.7. Its largest change, 0.27 mₑ, is taken as the error from the sampling.

For electrons at 300 K, BoltzTraP2 returned these densities and conductivities, with σ/τ in 10¹⁶ S/(m s):

| Fermi level into the band (eV) | Electrons per cm³ | xx | xy | xz | yy | yz | zz |
| --- | --- | --- | --- | --- | --- | --- | --- |
| −0.180 | 1.41×10¹⁶ | 0.0554 | −0.0003 | −0.0003 | 0.0551 | 0.0002 | 0.0549 |
| −0.160 | 3.05×10¹⁶ | 0.1200 | −0.0006 | −0.0007 | 0.1195 | 0.0005 | 0.1190 |
| −0.140 | 6.61×10¹⁶ | 0.2598 | −0.0013 | −0.0014 | 0.2588 | 0.0011 | 0.2578 |
| −0.120 | 1.43×10¹⁷ | 0.5621 | −0.0028 | −0.0031 | 0.5599 | 0.0024 | 0.5578 |
| −0.100 | 3.09×10¹⁷ | 1.2136 | −0.0061 | −0.0066 | 1.2088 | 0.0053 | 1.2043 |
| −0.080 | 6.64×10¹⁷ | 2.6085 | −0.0132 | −0.0143 | 2.5981 | 0.0113 | 2.5885 |
| −0.060 | 1.41×10¹⁸ | 5.5541 | −0.0283 | −0.0303 | 5.5319 | 0.0242 | 5.5114 |
| −0.040 | 2.96×10¹⁸ | 11.6058 | −0.0599 | −0.0632 | 11.5594 | 0.0506 | 11.5161 |
| −0.020 | 5.97×10¹⁸ | 23.4253 | −0.1233 | −0.1272 | 23.3316 | 0.1025 | 23.2426 |
| 0.000 | 1.14×10¹⁹ | 44.7003 | −0.2418 | −0.2425 | 44.5214 | 0.1971 | 44.3464 |
| +0.020 | 2.03×10¹⁹ | 79.0579 | −0.4414 | −0.4319 | 78.7412 | 0.3537 | 78.4196 |
| +0.040 | 3.32×10¹⁹ | 128.5140 | −0.7411 | −0.7168 | 127.9950 | 0.5887 | 127.4490 |
| +0.060 | 5.01×10¹⁹ | 192.9960 | −1.1584 | −1.1132 | 192.1990 | 0.9132 | 191.3380 |
| +0.080 | 7.10×10¹⁹ | 271.1010 | −1.7217 | −1.6261 | 269.9290 | 1.3342 | 268.6570 |
| +0.100 | 9.54×10¹⁹ | 360.9460 | −2.4644 | −2.2461 | 359.2750 | 1.8464 | 357.5200 |

Between those rows, the 1.0×10¹⁷ electrons per cm³ of a net doping of 10¹⁷ have this σ/τ, in the same unit:

```
    0.3932    -0.0020    -0.0022
   -0.0020     0.3916     0.0017
   -0.0022     0.0017     0.3902
```

Dividing by ne²/mₑ = 0.2818, also in that unit, gives 1/m in 1/mₑ:

```
    1.395    -0.007    -0.008
   -0.007     1.390     0.006
   -0.008     0.006     1.385
```

Its principal masses are 0.71 along [1 −2 −1], 0.72 along [1 1 0] and 0.72 along (0.28, −0.35, 0.89). The conductivity mass of grains side by side is their harmonic mean, 0.720 mₑ. The Fermi level lies 0.129 eV from the edge, inside the gap, where one parabolic band of free electrons would hold 1.69×10¹⁷ per cm³. The density-of-states mass is therefore (1.00×10¹⁷/1.69×10¹⁷)^(2/3) = 0.706 mₑ.

With four different tenths of the k-points left out of the fit, though never the two at the edges, the conductivity mass is 0.7196, 0.7195, 0.7196 and 0.7195. Its largest change, 1.2×10⁻⁴ mₑ, is taken as the error from the sampling. BoltzTraP2's four fits and sums, for both carriers, took 44 s on 4 CPUs (Intel Xeon @ 2.80GHz).

Hotter carriers reach further from the edge, where a band is no longer a parabola and other valleys begin:

| Carriers | T (K) | Lightest | Middle | Heaviest | Conductivity mass | Density-of-states mass |
| --- | --- | --- | --- | --- | --- | --- |
| holes | 300 | over 30 | over 30 | over 30 | over 30 | 19.3 |
| holes | 600 | over 30 | over 30 | over 30 | over 30 | 13.9 |
| holes | 900 | over 30 | over 30 | over 30 | over 30 | 12.1 |
| electrons | 300 | 0.712 | 0.722 | 0.725 | 0.720 | 0.706 |
| electrons | 600 | 0.743 | 0.755 | 0.758 | 0.752 | 0.721 |
| electrons | 900 | 0.778 | 0.792 | 0.799 | 0.789 | 0.738 |

### The undoped crystal

A band holds carriers as N = 2(m kT/2πħ²)^(3/2) levels at its edge would, with m the density-of-states mass above. Heat then excites nᵢ = √(N_c N_v) exp(−E_g/2kT) of each kind. The gap is 7.050 + 5.705 = 12.755 eV, with the correction from the dielectric-dependent hybrid of r²SCAN, and is kept at its value for atoms at rest. Hybrids differ in how much exact exchange they mix in, and so in the gap. In the calculation of this polymorph's optics, HSE06 widens it by 8.566 − 6.993 = 1.573 eV. That would multiply nᵢ at 300 K by exp((5.705 − 1.573) eV/2kT), which is about 5.1×10³⁴, and shows how uncertain nᵢ is.

| T (K) | N_c (per cm³) | N_v (per cm³) | E_g/2kT | nᵢ (per cm³) | Fermi level above the valence top (eV) |
| --- | --- | --- | --- | --- | --- |
| 300 | 1.49×10¹⁹ | 2.13×10²¹ | 246.68 | 1.31×10⁻⁸⁷ | 6.441 |
| 600 | 4.35×10¹⁹ | 3.67×10²¹ | 123.34 | 1.08×10⁻³³ | 6.492 |
| 900 | 8.27×10¹⁹ | 5.51×10²¹ | 82.23 | 1.31×10⁻¹⁵ | 6.540 |

### The Hall effect

With one kind of carrier alone, a Hall measurement gives n/r in place of the carriers' density n. With one time between collisions, the factor r is 1 for a single parabolic band, and departs from it where bands are warped or where light and heavy carriers conduct together. The sums were taken on a mesh of 63×63×63. For each carrier, S is the sum of v²(−∂f/∂E) along an axis, in 1/mₑ, and A is that of the slopes times the band's curvature in the plane of two axes, in 1/mₑ². For a field along axis 3, r₃ = A₁₂/(S₁S₂), and likewise for the others. None is given where the carriers would have to move along an axis with a mass over 3, since they would hop. A time that changes with energy would raise r. The fit and these sums took 32 s on 16 CPUs (AMD EPYC).

For electrons, axes 1, 2 and 3 lie along [−1 2 1], [1 1 0] and (0.27, −0.34, 0.90).

| T (K) | Per cm³ | S₁ | S₂ | S₃ | A₂₃ | A₁₃ | A₁₂ | r₁ | r₂ | r₃ |
| --- | --- | --- | --- | --- | --- | --- | --- | --- | --- | --- |
| 300 | 10¹⁷ | 1.405 | 1.385 | 1.380 | 1.912 | 1.940 | 1.946 | 1.00 | 1.00 | 1.00 |
| 300 | 10¹⁹ | 1.398 | 1.378 | 1.373 | 1.894 | 1.921 | 1.928 | 1.00 | 1.00 | 1.00 |
| 300 | 10²⁰ | 1.352 | 1.327 | 1.323 | 1.757 | 1.789 | 1.796 | 1.00 | 1.00 | 1.00 |
| 600 | 10¹⁷ | 1.346 | 1.324 | 1.319 | 1.751 | 1.780 | 1.786 | 1.00 | 1.00 | 1.00 |
| 600 | 10¹⁹ | 1.341 | 1.319 | 1.314 | 1.738 | 1.768 | 1.774 | 1.00 | 1.00 | 1.00 |
| 600 | 10²⁰ | 1.301 | 1.277 | 1.272 | 1.630 | 1.660 | 1.666 | 1.00 | 1.00 | 1.00 |
| 900 | 10¹⁷ | 1.285 | 1.263 | 1.252 | 1.594 | 1.622 | 1.634 | 1.01 | 1.01 | 1.01 |
| 900 | 10¹⁹ | 1.282 | 1.259 | 1.248 | 1.585 | 1.613 | 1.624 | 1.01 | 1.01 | 1.01 |
| 900 | 10²⁰ | 1.250 | 1.227 | 1.214 | 1.503 | 1.530 | 1.544 | 1.01 | 1.01 | 1.01 |

### Limits

A mass's error bar is its largest change when a tenth of the k-points is left out of the fit. That covers the sampling alone, and not the functional or the model. No Boltzmann mobility is given for holes. The holes' conductivity mass is over 3 electron masses, so they would go only about an atomic spacing between collisions, and band transport doesn't describe them. No Boltzmann mobility is given for electrons. It would need the static permittivity and the elastic constants of this cell from DFT. Whether the crystal can be doped is a question for its defects.

## Thermoelectric transport in K2Ca2Ge3F18 (S55)

The bands are VASP's, in r²SCAN, with a Hubbard U where the polymorph has one.

The values are those of state S55, which stands for the polymorph. The bands, and any rates of scattering, are those of the calculation of the carriers.

### From the bands alone

The Seebeck coefficient S is the mean entropy that a carrier takes with it, over its charge. It depends on how the time between collisions changes with energy, and not on its size, so with few carriers, all of one kind, the bands nearly settle it. Rigid bands are filled to each doping. Two simple models show how much it hangs on the scattering: one time for all carriers, and a rate in proportion to the density of states, as sound waves give. σ/τ is the conductivity for each second of that one time. A mean S is tr(σS)/tr σ, in which each direction counts by its conductivity, so off-diagonal terms can put it outside the three entries shown. The second model's rate can turn the sign of S, which is that model's doing and no prediction. Where heat excites about as many carriers as the doping gives, electrons and holes cancel in S, which then hangs on the gap and on the ratio of their times.

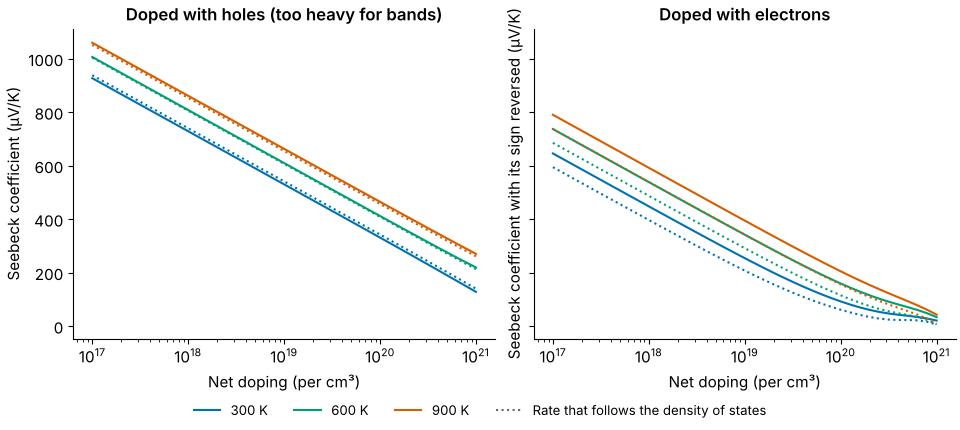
The Seebeck coefficient of K2Ca2Ge3F18 (S55) from its bands alone, for grains side by side. Solid lines give every carrier the same time between collisions, and dotted ones a rate of scattering in proportion to the density of states. Where the carriers are too heavy for bands, the values are only formal.

With holes, which are too heavy for band transport, so that these are formal values, BoltzTraP2's sums give the following, with S in μV/K:

| T (K) | Net doping per cm³ | Fermi level into the band (eV) | S xx | S yy | S zz | Mean S | Mean S in the second model | σ/τ (S/(m s)) |
| --- | --- | --- | --- | --- | --- | --- | --- | --- |
| 300 | 10¹⁷ | −0.258 | +959 | +931 | +952 | +927 | +938 | 2.34×10¹³ |
| 300 | 3×10¹⁷ | −0.229 | +864 | +836 | +857 | +832 | +844 | 7.01×10¹³ |
| 300 | 10¹⁸ | −0.198 | +760 | +733 | +753 | +729 | +740 | 2.34×10¹⁴ |
| 300 | 3×10¹⁸ | −0.170 | +666 | +638 | +659 | +634 | +645 | 7.00×10¹⁴ |
| 300 | 10¹⁹ | −0.139 | +562 | +534 | +555 | +530 | +541 | 2.33×10¹⁵ |
| 300 | 3×10¹⁹ | −0.110 | +467 | +439 | +460 | +435 | +447 | 6.95×10¹⁵ |
| 300 | 10²⁰ | −0.078 | +363 | +335 | +356 | +331 | +342 | 2.28×10¹⁶ |
| 300 | 3×10²⁰ | −0.048 | +268 | +238 | +261 | +235 | +247 | 6.47×10¹⁶ |
| 300 | 10²¹ | −0.012 | +162 | +127 | +159 | +128 | +140 | 1.78×10¹⁷ |
| 600 | 10¹⁷ | −0.543 | +1041 | +1008 | +1052 | +1006 | +1003 | 1.31×10¹³ |
| 600 | 3×10¹⁷ | −0.487 | +946 | +913 | +957 | +912 | +909 | 3.92×10¹³ |
| 600 | 10¹⁸ | −0.424 | +842 | +810 | +853 | +808 | +805 | 1.31×10¹⁴ |
| 600 | 3×10¹⁸ | −0.368 | +748 | +715 | +758 | +713 | +710 | 3.92×10¹⁴ |
| 600 | 10¹⁹ | −0.305 | +644 | +611 | +655 | +610 | +607 | 1.31×10¹⁵ |
| 600 | 3×10¹⁹ | −0.248 | +549 | +517 | +560 | +515 | +512 | 3.91×10¹⁵ |
| 600 | 10²⁰ | −0.185 | +446 | +413 | +457 | +412 | +408 | 1.29×10¹⁶ |
| 600 | 3×10²⁰ | −0.127 | +352 | +319 | +364 | +318 | +314 | 3.78×10¹⁶ |
| 600 | 10²¹ | −0.059 | +252 | +220 | +265 | +219 | +213 | 1.16×10¹⁷ |
| 900 | 10¹⁷ | −0.847 | +1089 | +1062 | +1101 | +1060 | +1052 | 9.80×10¹² |
| 900 | 3×10¹⁷ | −0.761 | +995 | +968 | +1006 | +965 | +957 | 2.94×10¹³ |
| 900 | 10¹⁸ | −0.668 | +891 | +864 | +902 | +861 | +853 | 9.80×10¹³ |
| 900 | 3×10¹⁸ | −0.583 | +796 | +769 | +808 | +767 | +759 | 2.94×10¹⁴ |
| 900 | 10¹⁹ | −0.489 | +693 | +666 | +704 | +663 | +655 | 9.79×10¹⁴ |
| 900 | 3×10¹⁹ | −0.404 | +598 | +571 | +609 | +568 | +560 | 2.93×10¹⁵ |
| 900 | 10²⁰ | −0.310 | +494 | +468 | +506 | +465 | +457 | 9.73×10¹⁵ |
| 900 | 3×10²⁰ | −0.223 | +400 | +374 | +412 | +371 | +363 | 2.88×10¹⁶ |
| 900 | 10²¹ | −0.125 | +298 | +273 | +309 | +270 | +261 | 9.23×10¹⁶ |

With four different tenths of the k-points left out of the fit, the mean S at 300 K and 10¹⁹ holes per cm³ is +529.8, +529.9, +530.0 and +530.1.

With electrons, BoltzTraP2's sums give the following, with S in μV/K:

| T (K) | Net doping per cm³ | Fermi level into the band (eV) | S xx | S yy | S zz | Mean S | Mean S in the second model | σ/τ (S/(m s)) |
| --- | --- | --- | --- | --- | --- | --- | --- | --- |
| 300 | 10¹⁷ | −0.129 | −646 | −646 | −646 | −646 | −594 | 3.92×10¹⁵ |
| 300 | 3×10¹⁷ | −0.101 | −551 | −551 | −551 | −551 | −500 | 1.17×10¹⁶ |
| 300 | 10¹⁸ | −0.069 | −448 | −448 | −448 | −448 | −397 | 3.91×10¹⁶ |
| 300 | 3×10¹⁸ | −0.040 | −354 | −354 | −354 | −354 | −304 | 1.17×10¹⁷ |
| 300 | 10¹⁹ | −0.004 | −254 | −254 | −254 | −254 | −207 | 3.90×10¹⁷ |
| 300 | 3×10¹⁹ | +0.036 | −169 | −169 | −169 | −169 | −129 | 1.16×10¹⁸ |
| 300 | 10²⁰ | +0.104 | −92 | −92 | −92 | −92 | −61 | 3.76×10¹⁸ |
| 300 | 3×10²⁰ | +0.216 | −48 | −48 | −48 | −48 | −25 | 1.03×10¹⁹ |
| 300 | 10²¹ | +0.452 | −23 | −22 | −17 | −21 | −6 | 3.16×10¹⁹ |
| 600 | 10¹⁷ | −0.314 | −737 | −737 | −736 | −737 | −685 | 3.75×10¹⁵ |
| 600 | 3×10¹⁷ | −0.257 | −642 | −642 | −642 | −642 | −591 | 1.12×10¹⁶ |
| 600 | 10¹⁸ | −0.195 | −539 | −539 | −538 | −539 | −487 | 3.75×10¹⁶ |
| 600 | 3×10¹⁸ | −0.137 | −444 | −444 | −444 | −444 | −393 | 1.12×10¹⁷ |
| 600 | 10¹⁹ | −0.072 | −342 | −342 | −342 | −342 | −291 | 3.73×10¹⁷ |
| 600 | 3×10¹⁹ | −0.007 | −251 | −251 | −251 | −251 | −202 | 1.11×10¹⁸ |
| 600 | 10²⁰ | +0.082 | −160 | −160 | −159 | −159 | −115 | 3.62×10¹⁸ |
| 600 | 3×10²⁰ | +0.205 | −95 | −95 | −92 | −94 | −57 | 1.02×10¹⁹ |
| 600 | 10²¹ | +0.444 | −37 | −36 | −26 | −34 | −7 | 2.97×10¹⁹ |
| 900 | 10¹⁷ | −0.521 | −791 | −791 | −788 | −790 | −737 | 3.57×10¹⁵ |
| 900 | 3×10¹⁷ | −0.436 | −697 | −696 | −694 | −696 | −643 | 1.07×10¹⁶ |
| 900 | 10¹⁸ | −0.342 | −593 | −593 | −590 | −592 | −539 | 3.57×10¹⁶ |
| 900 | 3×10¹⁸ | −0.256 | −498 | −498 | −496 | −497 | −445 | 1.07×10¹⁷ |
| 900 | 10¹⁹ | −0.161 | −395 | −395 | −393 | −394 | −342 | 3.56×10¹⁷ |
| 900 | 3×10¹⁹ | −0.069 | −303 | −303 | −300 | −302 | −250 | 1.06×10¹⁸ |
| 900 | 10²⁰ | +0.045 | −206 | −206 | −202 | −205 | −156 | 3.47×10¹⁸ |
| 900 | 3×10²⁰ | +0.185 | −128 | −128 | −122 | −126 | −84 | 9.88×10¹⁸ |
| 900 | 10²¹ | +0.430 | −47 | −46 | −34 | −43 | −10 | 2.70×10¹⁹ |

With four different tenths of the k-points left out of the fit, the mean S at 300 K and 10¹⁹ electrons per cm³ is −254.1, −254.1, −254.1 and −254.2.

### Limits

The error bar on a Seebeck coefficient from the bands alone is its largest change when a tenth of the k-points is left out of the fit. That covers the sampling alone, and not the functional or the model. No power factor is given for holes. The holes' conductivity mass is over 3 electron masses, so they would go only about an atomic spacing between collisions, and band transport doesn't describe them. No power factor is given for electrons. It would need the static permittivity and the elastic constants of this cell from DFT. The holes are so heavy that they may hop, and the Seebeck coefficient of a band then doesn't apply. The bands are taken as rigid, and as they are at 0 K. Whether the crystal can be doped so far, or survives these temperatures, isn't decided here.
